# Simulated properties of Zn4HI7, polymorph S11

The nominal charges in Zn4HI7 are Zn +2, H -1 and I -1. A structure search gave the polymorphs and their orderings their names. “The learned potential” is the interatomic potential of that search. PET-MAD and PET-OMat are open learned potentials, and are named wherever they're used. Our DFT code, like VASP, is a plane-wave DFT code. These logs supplement a report on the compound, whose other calculations supply the inputs that aren't derived here.

S11, an ordered state, as relaxed in r²SCAN+rVV10 with no U, in fractional coordinates:
P1; a 5.324, b 7.462, c 22.099, α 91.7, β 96.1, γ 110.1
Zn 0.174 0.204 0.015
Zn 0.782 0.134 0.261
Zn 0.884 0.801 0.755
Zn 0.061 0.360 0.486
Zn 0.820 0.233 0.113
Zn 0.542 0.010 0.885
Zn 0.430 0.164 0.358
Zn 0.229 0.592 0.626
H 0.647 0.238 0.308
H 0.957 0.128 0.065
I 0.961 0.488 0.720
I 0.616 0.478 0.064
I 0.287 0.901 0.981
I 0.455 0.960 0.162
I 0.303 0.109 0.789
I 0.963 0.318 0.919
I 0.147 0.407 0.211
I 0.626 0.700 0.850
I 0.327 0.470 0.392
I 0.311 0.284 0.586
I 0.637 0.053 0.456
I 0.978 0.669 0.527
I 0.649 0.900 0.658
I 0.987 0.890 0.310
Zn has 4 H/I at 1.65–2.64 Å.
By those neighbours, the Zn polyhedra share corners and edges with one another and form sheets. All the bonds between cations and anions together form sheets.

A calculation below may use another cell or other axes, or relax the structure again.

## Charges and bonding of Zn4HI7 in polymorph S11

It is one ordered structure, in space group P1.

Bader's analysis divides space at the surfaces across which the electron density has no gradient, so that each nucleus has a basin. The basins were found in the density of all electrons, rebuilt from the projector-augmented waves, with the weights of Yu and Trinkle in critic2. The smooth valence density was then added up in them, since a grid can't resolve the cusps at the nuclei.

The cell has 24 atoms, and these vectors in Å, which fix the axes x, y and z and all fractional coordinates: a₁ = (5.3244, 0.0031, -0.0015); a₂ = (-2.5693, 7.0062, 0.0002); a₃ = (-2.3405, -1.5600, 21.9189). The density is that of r²SCAN+rVV10 in VASP at 600 eV, on a 5×4×1 mesh of k-points, and is tabulated on a grid of 90×128×384 points.

```
       N       E                     dE             d eps       ncg     rms          rms(c)
DAV:   1    -0.429247453986E+03   -0.42925E+03   -0.52285E+00  3920   0.169E+01    0.451E+00
DAV:   2    -0.429161475711E+03    0.85978E-01   -0.74330E-01  4210   0.176E+01    0.279E+00
DAV:   3    -0.429169129051E+03   -0.76533E-02   -0.20070E-01  4080   0.148E+01    0.914E-01
DAV:   4    -0.429165322164E+03    0.38069E-02   -0.45660E-02  3960   0.942E+00    0.191E-01
DAV:   5    -0.429167037145E+03   -0.17150E-02   -0.19119E-02  3870   0.162E+00    0.240E-01
DAV:   6    -0.429167020405E+03    0.16740E-04   -0.82526E-04  4450   0.718E-01    0.244E-01
DAV:   7    -0.429167057387E+03   -0.36982E-04   -0.34806E-04  3260   0.246E-01    0.256E-01
DAV:   8    -0.429167404845E+03   -0.34746E-03   -0.12884E-03  3630   0.203E+00    0.136E-01
DAV:   9    -0.429167078315E+03    0.32653E-03   -0.99606E-04  3890   0.195E+00    0.955E-02
DAV:  10    -0.429167058711E+03    0.19604E-04   -0.37064E-04  4120   0.475E-01    0.892E-02
DAV:  11    -0.429167037433E+03    0.21278E-04   -0.49038E-05  2910   0.252E-01    0.674E-02
DAV:  12    -0.429167005655E+03    0.31778E-04   -0.29684E-05  2910   0.353E-01    0.473E-02
DAV:  13    -0.429166976664E+03    0.28990E-04   -0.17981E-04  3610   0.668E-01    0.134E-02
DAV:  14    -0.429166988959E+03   -0.12295E-04   -0.12684E-04  2990   0.169E-01    0.104E-02
DAV:  15    -0.429166989965E+03   -0.10058E-05   -0.65091E-06  1650   0.301E-02
   1 F= -.42916699E+03 E0= -.42916699E+03  d E =-.277465E-18
```

This is critic2's table, with the atoms in order of atomic number. Volumes are in bohr³, each of 0.14818 Å³. The last column has the valence electrons in each basin, and the columns cp, ncp and mult, which label the sites, aren't used. Nor are Pop and Lap, the sums of the whole density and its Laplacian, which the cusps spoil.

```
* Integrated atomic properties
# Integrable properties 1 to 4
# Id   cp   ncp   Name  Z   mult     Volume            Pop             Lap          electrons
  1    1    1      H    1   --   6.84930192E+01  1.39116889E+00 -1.39885154E-01  1.38977088E+00
  2    2    2      H    1   --   6.83299627E+01  1.39072505E+00 -7.48922826E-02  1.38931196E+00
  3    3    3      Zn   30  --   1.04970275E+02  2.93058569E+01  4.00571609E-02  1.11896576E+01
  4    4    4      Zn   30  --   1.04929636E+02  2.91935047E+01  4.13291333E-01  1.11829049E+01
  5    5    5      Zn   30  --   1.04219705E+02  2.82267325E+01 -3.67966008E-03  1.12007604E+01
  6    6    6      Zn   30  --   1.04270180E+02  2.80844740E+01  2.46704032E-01  1.11962064E+01
  7    7    7      Zn   30  --   1.04697225E+02  2.97999370E+01  3.69819417E-01  1.11821393E+01
  8    8    8      Zn   30  --   1.04455123E+02  2.91372257E+01 -1.72415354E+00  1.11991786E+01
  9    9    9      Zn   30  --   1.04879141E+02  2.82522907E+01  8.44343529E-02  1.11912800E+01
  10   10   10     Zn   30  --   1.03928908E+02  2.80857551E+01 -5.85917239E-03  1.11965296E+01
  11   11   11     I    53  --   3.09268164E+02  5.16592249E+01  2.64277645E-01  7.39941056E+00
  12   12   12     I    53  --   3.54493546E+02  5.17563275E+01 -4.33565001E-01  7.40856401E+00
  13   13   13     I    53  --   3.22083790E+02  5.17030397E+01  2.31663947E+00  7.41100637E+00
  14   14   14     I    53  --   3.44302606E+02  6.06490061E+01 -2.27470585E-01  7.41846487E+00
  15   15   15     I    53  --   3.08323626E+02  5.40705097E+01 -1.77436166E-01  7.39998926E+00
  16   16   16     I    53  --   3.12311308E+02  5.27997161E+01 -1.13186982E+00  7.40183339E+00
  17   17   17     I    53  --   3.44150223E+02  5.59362157E+01  4.01589604E-01  7.41867311E+00
  18   18   18     I    53  --   3.11446728E+02  5.16765316E+01  1.36458957E+00  7.40116251E+00
  19   19   19     I    53  --   3.24014023E+02  5.17101077E+01 -4.66754203E-01  7.40922275E+00
  20   20   20     I    53  --   3.13915379E+02  5.23155783E+01  2.73362087E-01  7.40548121E+00
  21   21   21     I    53  --   3.16591115E+02  5.20252790E+01 -3.19772623E-01  7.39687032E+00
  22   22   22     I    53  --   3.17401361E+02  5.18942307E+01  1.76349616E-01  7.40719091E+00
  23   23   23     I    53  --   3.12175110E+02  5.16615025E+01 -4.01651602E-01  7.39557019E+00
  24   24   24     I    53  --   3.55139890E+02  6.05165421E+01 -8.44124469E-01  7.40881978E+00
------------------------------------------------------------------------------------------------
  Sum                            5.51879004E+03  9.83241482E+02  1.63998815E-11  1.95999999E+02
```

critic2 took 11.8 s, reading the grids included, with 16 threads (Intel(R) Xeon(R) Processor).

The basins hold 196.000 of the cell's 196 valence electrons, and fill 817.80 of its 817.80 Å³. An atom's charge is the valence count that the calculation gives it, less the electrons N in its basin. Its radius is that of a sphere of the basin's volume.

| Site | Atoms | Fractional position | Valence | N | Charge (e) | Volume (Å³) | Radius (Å) |
| --- | --- | --- | --- | --- | --- | --- | --- |
| Zn1 | 1 | 0.174 0.204 0.015 | 12 | 11.190 | +0.810 | 15.55 | 1.55 |
| Zn2 | 1 | 0.782 0.134 0.261 | 12 | 11.183 | +0.817 | 15.55 | 1.55 |
| Zn3 | 1 | 0.884 0.801 0.755 | 12 | 11.201 | +0.799 | 15.44 | 1.54 |
| Zn4 | 1 | 0.061 0.360 0.486 | 12 | 11.196 | +0.804 | 15.45 | 1.55 |
| Zn5 | 1 | 0.820 0.233 0.113 | 12 | 11.182 | +0.818 | 15.51 | 1.55 |
| Zn6 | 1 | 0.542 0.010 0.885 | 12 | 11.199 | +0.801 | 15.48 | 1.55 |
| Zn7 | 1 | 0.430 0.164 0.358 | 12 | 11.191 | +0.809 | 15.54 | 1.55 |
| Zn8 | 1 | 0.229 0.592 0.626 | 12 | 11.197 | +0.803 | 15.40 | 1.54 |
| H1 | 1 | 0.647 0.238 0.308 | 1 | 1.390 | -0.390 | 10.15 | 1.34 |
| H2 | 1 | 0.957 0.128 0.065 | 1 | 1.389 | -0.389 | 10.13 | 1.34 |
| I1 | 1 | 0.961 0.488 0.720 | 7 | 7.399 | -0.399 | 45.83 | 2.22 |
| I2 | 1 | 0.616 0.478 0.064 | 7 | 7.409 | -0.409 | 52.53 | 2.32 |
| I3 | 1 | 0.287 0.901 0.981 | 7 | 7.411 | -0.411 | 47.73 | 2.25 |
| I4 | 1 | 0.455 0.960 0.162 | 7 | 7.418 | -0.418 | 51.02 | 2.30 |
| I5 | 1 | 0.303 0.109 0.789 | 7 | 7.400 | -0.400 | 45.69 | 2.22 |
| I6 | 1 | 0.963 0.318 0.919 | 7 | 7.402 | -0.402 | 46.28 | 2.23 |
| I7 | 1 | 0.147 0.407 0.211 | 7 | 7.419 | -0.419 | 51.00 | 2.30 |
| I8 | 1 | 0.626 0.700 0.850 | 7 | 7.401 | -0.401 | 46.15 | 2.23 |
| I9 | 1 | 0.327 0.470 0.392 | 7 | 7.409 | -0.409 | 48.01 | 2.25 |
| I10 | 1 | 0.311 0.284 0.586 | 7 | 7.405 | -0.405 | 46.52 | 2.23 |
| I11 | 1 | 0.637 0.053 0.456 | 7 | 7.397 | -0.397 | 46.91 | 2.24 |
| I12 | 1 | 0.978 0.669 0.527 | 7 | 7.407 | -0.407 | 47.03 | 2.24 |
| I13 | 1 | 0.649 0.900 0.658 | 7 | 7.396 | -0.396 | 46.26 | 2.23 |
| I14 | 1 | 0.987 0.890 0.310 | 7 | 7.409 | -0.409 | 52.63 | 2.32 |

For an error bar the charges were found again in r²SCAN with lighter settings: 500 eV, a 2×2×1 mesh, a grid of 80×108×320 points and no rVV10.

```
* Integrated atomic properties
# Integrable properties 1 to 4
# Id   cp   ncp   Name  Z   mult     Volume            Pop             Lap          electrons
  1    1    1      H    1   --   6.85424719E+01  1.38675525E+00 -1.13362906E-01  1.38533157E+00
  2    2    2      H    1   --   6.83782256E+01  1.38619982E+00 -5.33557966E-01  1.38478862E+00
  3    3    3      Zn   30  --   1.04944551E+02  4.47478872E+01  8.08051116E-01  1.11885068E+01
  4    4    4      Zn   30  --   1.04781490E+02  2.77190965E+01  4.29352368E-01  1.11812381E+01
  5    5    5      Zn   30  --   1.03842438E+02  2.77477022E+01 -6.17925420E-02  1.11952865E+01
  6    6    6      Zn   30  --   1.03882598E+02  2.83457113E+01 -7.28247307E-03  1.11903230E+01
  7    7    7      Zn   30  --   1.04546848E+02  2.86458377E+01 -7.05041314E-01  1.11803826E+01
  8    8    8      Zn   30  --   1.04082822E+02  2.85986354E+01  2.74912903E-01  1.11934479E+01
  9    9    9      Zn   30  --   1.04830714E+02  2.77240609E+01  2.49797400E-01  1.11900206E+01
  10   10   10     Zn   30  --   1.03541534E+02  2.81702186E+01  5.55670931E-03  1.11907544E+01
  11   11   11     I    53  --   3.09440887E+02  5.21172929E+01  2.32989486E-01  7.40250912E+00
  12   12   12     I    53  --   3.54832453E+02  5.13485926E+01 -4.40127346E-01  7.41052439E+00
  13   13   13     I    53  --   3.22014202E+02  5.22296870E+01 -5.38816275E-02  7.41339285E+00
  14   14   14     I    53  --   3.44215978E+02  5.15928220E+01  1.23170780E-01  7.42115329E+00
  15   15   15     I    53  --   3.08525430E+02  5.13131734E+01  5.37794233E-01  7.40280104E+00
  16   16   16     I    53  --   3.12389555E+02  5.25114595E+01 -1.38355708E+00  7.40445183E+00
  17   17   17     I    53  --   3.44057839E+02  5.19573119E+01  4.03782869E-01  7.42126726E+00
  18   18   18     I    53  --   3.11693224E+02  5.19804784E+01 -1.71309676E-01  7.40447015E+00
  19   19   19     I    53  --   3.23930305E+02  5.15684423E+01 -7.01659548E-01  7.41171851E+00
  20   20   20     I    53  --   3.14149979E+02  5.15244277E+01  8.37164956E-02  7.40876080E+00
  21   21   21     I    53  --   3.16657086E+02  5.33856701E+01  7.70736724E-04  7.39929779E+00
  22   22   22     I    53  --   3.17681567E+02  5.15053644E+01  3.54276564E-01  7.41068986E+00
  23   23   23     I    53  --   3.12331471E+02  5.15841208E+01  2.47034017E-01  7.39816150E+00
  24   24   24     I    53  --   3.55496373E+02  5.36326356E+01  4.20366804E-01  7.41072141E+00
------------------------------------------------------------------------------------------------
  Sum                            5.51879004E+03  9.72723584E+02 -1.15674137E-12  1.96000000E+02
```

critic2 took 6.3 s, reading the grids included, with 16 threads (AMD EPYC).

Then they were found with those settings in the hybrid HSE06.

```
       N       E                     dE             d eps       ncg     rms          rms(c)
DAV:   1    -0.609307261266E+02   -0.60931E+02   -0.29295E+00  1650   0.340E+01    0.111E+00
DAV:   2    -0.610044121946E+02   -0.73686E-01   -0.78198E-01  1560   0.456E+00    0.937E-01
DAV:   3    -0.609985320710E+02    0.58801E-02   -0.61184E-02  1725   0.243E+00    0.648E-01
DAV:   4    -0.609963164766E+02    0.22156E-02   -0.97140E-03  1350   0.118E+00    0.445E-01
DAV:   5    -0.609956604692E+02    0.65601E-03   -0.35001E-03   960   0.371E-01    0.312E-01
DAV:   6    -0.609954169410E+02    0.24353E-03   -0.77530E-04   810   0.138E-01    0.229E-01
DAV:   7    -0.609952940088E+02    0.12293E-03   -0.39299E-04   660   0.151E-01    0.172E-01
DAV:   8    -0.609952436562E+02    0.50353E-04   -0.32252E-04   660   0.142E-01    0.127E-01
DAV:   9    -0.609952298940E+02    0.13762E-04   -0.24707E-04   660   0.141E-01    0.950E-02
DAV:  10    -0.609952314718E+02   -0.15778E-05   -0.19407E-04   660   0.123E-01    0.708E-02
DAV:  11    -0.609952368459E+02   -0.53741E-05   -0.13100E-04   660   0.122E-01    0.527E-02
DAV:  12    -0.609952435075E+02   -0.66616E-05   -0.98933E-05   660   0.950E-02    0.394E-02
DAV:  13    -0.609952486395E+02   -0.51319E-05   -0.64375E-05   660   0.993E-02    0.295E-02
DAV:  14    -0.609952527702E+02   -0.41307E-05   -0.46162E-05   615   0.734E-02
   1 F= -.60995253E+02 E0= -.60995253E+02  d E =-.234650E-15
```

```
* Integrated atomic properties
# Integrable properties 1 to 4
# Id   cp   ncp   Name  Z   mult     Volume            Pop             Lap          electrons
  1    1    1      H    1   --   6.92607114E+01  1.39142961E+00 -1.28730965E-01  1.38991044E+00
  2    2    2      H    1   --   6.91025409E+01  1.39102231E+00 -5.43666920E-01  1.38949572E+00
  3    3    3      Zn   30  --   1.03716055E+02  4.47266995E+01  1.76211093E+00  1.11679608E+01
  4    4    4      Zn   30  --   1.03492086E+02  2.76979391E+01  3.72082599E-01  1.11602292E+01
  5    5    5      Zn   30  --   1.02689448E+02  2.77248984E+01 -1.76216853E-02  1.11725228E+01
  6    6    6      Zn   30  --   1.02659258E+02  2.83223664E+01  9.17559483E-02  1.11670099E+01
  7    7    7      Zn   30  --   1.03261998E+02  2.86247199E+01 -7.42316159E-01  1.11594201E+01
  8    8    8      Zn   30  --   1.02924117E+02  2.85756829E+01  3.22018437E-01  1.11705884E+01
  9    9    9      Zn   30  --   1.03608256E+02  2.77034879E+01  2.56385152E-01  1.11696006E+01
  10   10   10     Zn   30  --   1.02348073E+02  2.81471907E+01  5.09966397E-02  1.11677882E+01
  11   11   11     I    53  --   3.10011154E+02  5.21288709E+01  1.67522260E-01  7.41385844E+00
  12   12   12     I    53  --   3.55595273E+02  5.13607956E+01 -3.49289597E-01  7.42293177E+00
  13   13   13     I    53  --   3.22560924E+02  5.22420036E+01 -7.70200007E-01  7.42579134E+00
  14   14   14     I    53  --   3.44762965E+02  5.16051835E+01  1.86329804E-01  7.43351179E+00
  15   15   15     I    53  --   3.09095809E+02  5.13245879E+01  5.04651090E-01  7.41406723E+00
  16   16   16     I    53  --   3.12932121E+02  5.25229462E+01 -1.58851372E+00  7.41594780E+00
  17   17   17     I    53  --   3.44611077E+02  5.19697851E+01  4.38089626E-01  7.43372263E+00
  18   18   18     I    53  --   3.12250768E+02  5.19917489E+01 -2.69841099E-01  7.41568941E+00
  19   19   19     I    53  --   3.24475353E+02  5.15808914E+01 -7.24377300E-01  7.42425485E+00
  20   20   20     I    53  --   3.14741704E+02  5.15358276E+01  5.34639196E-02  7.41992607E+00
  21   21   21     I    53  --   3.17235698E+02  5.33975529E+01 -4.88175209E-02  7.41111751E+00
  22   22   22     I    53  --   3.18264362E+02  5.15166630E+01  2.85125312E-01  7.42181591E+00
  23   23   23     I    53  --   3.12932193E+02  5.15958884E+01  2.30213086E-01  7.40968359E+00
  24   24   24     I    53  --   3.56258099E+02  5.36448207E+01  4.62630171E-01  7.42315531E+00
------------------------------------------------------------------------------------------------
  Sum                            5.51879004E+03  9.72723003E+02  8.14720513E-12  1.96000000E+02
```

The error bar is the root of the sum of the squares of the two changes in each element's mean. It covers the settings and the choice between these two functionals, and not the choice of how to divide space.

| Element | First run (e) | Lighter settings (e) | HSE06 (e) | ± |
| --- | --- | --- | --- | --- |
| Zn | +0.808 | +0.811 | +0.833 | 0.022 |
| H | -0.390 | -0.385 | -0.390 | 0.006 |
| I | -0.406 | -0.409 | -0.420 | 0.012 |

Hirshfeld's rule divides space otherwise. It shares the density at each point among the atoms in proportion to their free, neutral densities, and usually gives smaller charges. Here it was applied to the smooth valence density of the first run.

```
* Integrated atomic properties
# Integrable properties 1 to 4
# Id   cp   ncp   Name  Z   mult     Volume            Pop             Lap          electrons
  1    1    1      H    1   --   5.12370189E+01  1.14299289E+00  5.30096715E-01  1.13460199E+00
  2    2    2      H    1   --   5.12145685E+01  1.14282696E+00  5.32563936E-01  1.13443923E+00
  3    3    3      Zn   30  --   1.53681982E+02  2.98918470E+01 -1.23670349E-01  1.17554753E+01
  4    4    4      Zn   30  --   1.55187107E+02  2.97830920E+01 -9.79273503E-02  1.17530852E+01
  5    5    5      Zn   30  --   1.50292055E+02  2.88094613E+01  1.26371637E-01  1.17521244E+01
  6    6    6      Zn   30  --   1.50782175E+02  2.86698801E+01  1.37930059E-01  1.17509762E+01
  7    7    7      Zn   30  --   1.54750191E+02  3.03898828E+01 -1.02056251E-01  1.17526884E+01
  8    8    8      Zn   30  --   1.50748047E+02  2.97191863E+01  1.25976420E-01  1.17500674E+01
  9    9    9      Zn   30  --   1.53649028E+02  2.88382645E+01 -1.17214933E-01  1.17570046E+01
  10   10   10     Zn   30  --   1.50144753E+02  2.86723815E+01  1.34146527E-01  1.17521547E+01
  11   11   11     I    53  --   2.85689129E+02  5.13661811E+01 -6.57759744E-02  7.12214701E+00
  12   12   12     I    53  --   3.26757065E+02  5.14496529E+01 -8.88667476E-02  7.11735475E+00
  13   13   13     I    53  --   2.95558933E+02  5.13934661E+01 -1.12902749E-01  7.11685598E+00
  14   14   14     I    53  --   3.16699970E+02  6.03419602E+01 -1.08135171E-01  7.12658358E+00
  15   15   15     I    53  --   2.85374226E+02  5.37786740E+01 -6.28657049E-02  7.12388211E+00
  16   16   16     I    53  --   2.88997495E+02  5.25034826E+01 -6.43234048E-02  7.12152822E+00
  17   17   17     I    53  --   3.16589692E+02  5.56295654E+01 -1.03804042E-01  7.12718753E+00
  18   18   18     I    53  --   2.88406479E+02  5.13853564E+01 -6.37627692E-02  7.12561547E+00
  19   19   19     I    53  --   2.96990925E+02  5.13994534E+01 -1.15277818E-01  7.11412853E+00
  20   20   20     I    53  --   2.91476747E+02  5.20240900E+01 -6.86075638E-02  7.12902509E+00
  21   21   21     I    53  --   2.93268035E+02  5.17287956E+01 -6.20082385E-02  7.11647104E+00
  22   22   22     I    53  --   2.94915709E+02  5.16023282E+01 -7.17560796E-02  7.13022447E+00
  23   23   23     I    53  --   2.89164717E+02  5.13693786E+01 -5.96197745E-02  7.11929925E+00
  24   24   24     I    53  --   3.27213995E+02  6.02092821E+01 -9.85103725E-02  7.11707847E+00
------------------------------------------------------------------------------------------------
  Sum                            5.51879004E+03  9.83241482E+02 -1.63606365E-10  1.95999999E+02
```

critic2 took 13.4 s, reading the grids included, with 16 threads (Intel(R) Xeon(R) Processor).

| Element | Valence | Mean N | Hirshfeld charge (e) | Bader charge (e) |
| --- | --- | --- | --- | --- |
| Zn | 12 | 11.753 | +0.247 | +0.808 |
| H | 1 | 1.135 | -0.135 | -0.390 |
| I | 7 | 7.122 | -0.122 | -0.406 |

The nominal charges are oxidation states that were assumed with the composition, and not calculated, so they need not be this structure's. Against them the mean Bader charges are Zn +0.81 for +2 (40%), H -0.39 for -1 (39%) and I -0.41 for -1 (41%).

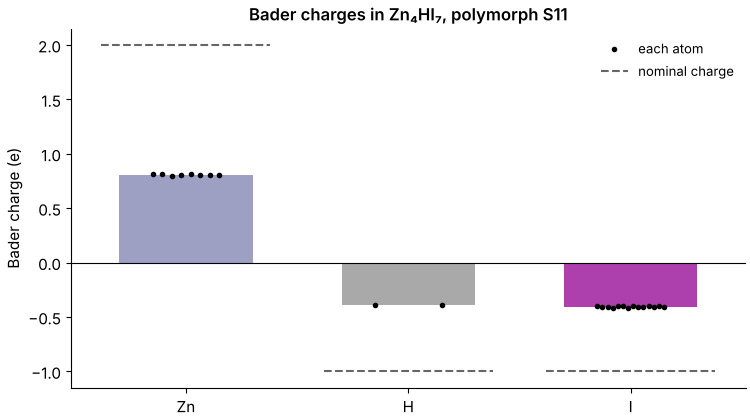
The Bader charge of each atom (dots) and each element's mean (bars), with the assumed nominal charges (dashed).

Neighbours are pairs with no third atom in the sphere that they span, and within 1.2 times either atom's nearest distance, with each distance scaled by the two covalent radii. A contact with under a fifth of the density of the densest one between the same elements is left out, as is one whose line dips twice. Along each pair's straight line the density of all electrons was interpolated, and its least value found. That lies close to the bond critical point of an unbent bond. It is low where closed shells touch, and higher where electrons are shared. Its place divides the distance into two radii.

| Pair | Distance (Å) | In the cell | Least density (e/Å³) | First radius (Å) | Second radius (Å) |
| --- | --- | --- | --- | --- | --- |
| Zn2–H1 | 1.650 | 1 | 0.588 | 1.01 | 0.64 |
| Zn1–H2 | 1.652 | 1 | 0.586 | 1.01 | 0.64 |
| Zn5–H2 | 1.652 | 1 | 0.585 | 1.01 | 0.64 |
| Zn7–H1 | 1.652 | 1 | 0.586 | 1.01 | 0.64 |
| Zn8–I13 | 2.609 | 1 | 0.387 | 1.12 | 1.49 |
| Zn7–I11 | 2.610 | 1 | 0.386 | 1.12 | 1.49 |
| Zn1–I6 | 2.611 | 1 | 0.385 | 1.12 | 1.49 |
| Zn4–I11 | 2.612 | 1 | 0.385 | 1.12 | 1.49 |
| Zn8–I1 | 2.614 | 1 | 0.383 | 1.12 | 1.49 |
| Zn3–I5 | 2.617 | 1 | 0.381 | 1.13 | 1.49 |
| Zn3–I1 | 2.618 | 1 | 0.381 | 1.13 | 1.49 |
| Zn6–I5 | 2.618 | 1 | 0.381 | 1.13 | 1.49 |
| Zn3–I13 | 2.619 | 1 | 0.380 | 1.13 | 1.49 |
| Zn3–I8 | 2.619 | 1 | 0.380 | 1.13 | 1.49 |
| Zn6–I8 | 2.620 | 1 | 0.379 | 1.13 | 1.49 |
| Zn6–I6 | 2.620 | 1 | 0.379 | 1.13 | 1.49 |
| Zn7–I14 | 2.621 | 1 | 0.378 | 1.13 | 1.49 |
| Zn1–I2 | 2.623 | 1 | 0.377 | 1.13 | 1.50 |
| Zn4–I9 | 2.624 | 1 | 0.377 | 1.13 | 1.50 |
| Zn6–I3 | 2.629 | 1 | 0.374 | 1.13 | 1.50 |
| Zn4–I10 | 2.631 | 1 | 0.373 | 1.13 | 1.50 |
| Zn8–I12 | 2.632 | 1 | 0.372 | 1.13 | 1.50 |
| Zn2–I14 | 2.634 | 1 | 0.370 | 1.13 | 1.50 |
| Zn5–I2 | 2.635 | 1 | 0.369 | 1.13 | 1.50 |
| Zn8–I10 | 2.635 | 1 | 0.370 | 1.13 | 1.50 |
| Zn2–I4 | 2.637 | 1 | 0.367 | 1.13 | 1.50 |
| Zn5–I7 | 2.637 | 1 | 0.367 | 1.13 | 1.50 |
| Zn7–I9 | 2.637 | 1 | 0.367 | 1.13 | 1.50 |
| Zn4–I12 | 2.639 | 1 | 0.367 | 1.13 | 1.50 |
| Zn1–I3 | 2.640 | 1 | 0.364 | 1.14 | 1.50 |
| Zn2–I7 | 2.640 | 1 | 0.366 | 1.14 | 1.50 |
| Zn5–I4 | 2.640 | 1 | 0.366 | 1.14 | 1.50 |

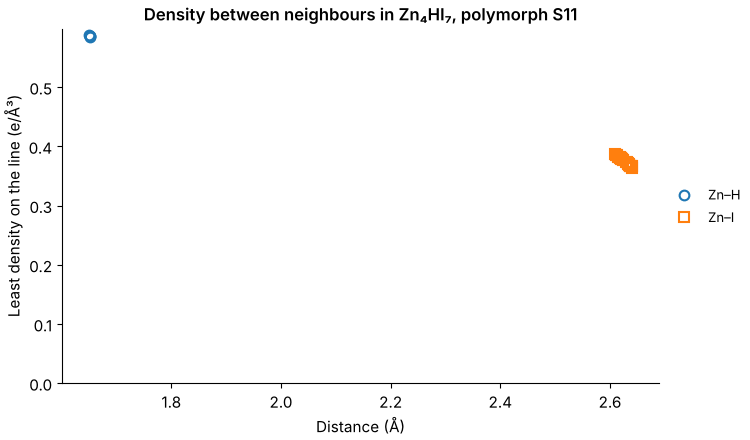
The least electron density on the straight line between each pair of neighbours, against their distance.

This is the density in e/Å³ along the densest contact of each pair of elements, against the share of the way from the first atom to the second.

| Share | Zn–H, 1.65 Å | Zn–I, 2.61 Å |
| --- | --- | --- |
| 0.15 | 56.2 | 20.5 |
| 0.20 | 33.7 | 6.43 |
| 0.25 | 17 | 2.17 |
| 0.30 | 8.15 | 0.905 |
| 0.35 | 3.96 | 0.514 |
| 0.40 | 2.06 | 0.4 |
| 0.45 | 1.2 | 0.393 |
| 0.50 | 0.809 | 0.446 |
| 0.55 | 0.641 | 0.548 |
| 0.60 | 0.589 | 0.709 |
| 0.65 | 0.603 | 0.971 |
| 0.70 | 0.673 | 1.54 |
| 0.75 | 0.798 | 3.38 |
| 0.80 | 0.982 | 9.95 |
| 0.85 | 1.24 | 27.5 |

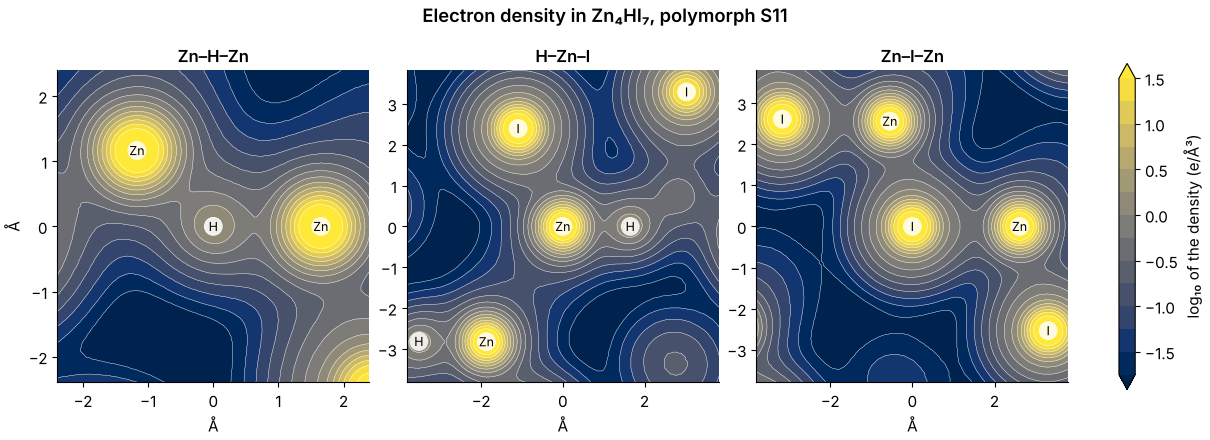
The density of all electrons in planes through Zn–H–Zn, H–Zn–I and Zn–I–Zn, with contours a quarter of a decade apart. Atoms within 0.35 Å of a plane are labelled.

The electron localisation function, ELF, is near 1 where electrons pair, 0.5 in a uniform gas, and near 0 between closed shells. It was found from the smooth valence orbitals on a grid of 32×48×140 points, so it is only qualitative near a nucleus, and means nothing inside the cores. These are its values along the same lines.

| Share | Zn–H | Zn–I |
| --- | --- | --- |
| 0.25 | 0.01 | 0.13 |
| 0.30 | 0.04 | 0.18 |
| 0.35 | 0.10 | 0.19 |
| 0.40 | 0.15 | 0.24 |
| 0.45 | 0.21 | 0.46 |
| 0.50 | 0.24 | 0.71 |
| 0.55 | 0.28 | 0.82 |
| 0.60 | 0.39 | 0.86 |
| 0.65 | 0.59 | 0.86 |
| 0.70 | 0.81 | 0.84 |
| 0.75 | 0.95 | 0.79 |

| Pair | Mean ELF where the density is least |
| --- | --- |
| Zn–H | 0.42 |
| Zn–I | 0.35 |

Its maxima above 0.6 that lie over 0.45 Å from every nucleus mark bonding pairs, lone pairs, or the closed outer shell of an anion or a cation. One this close to a heavy atom can lie inside its core. In a void with almost no density the function is unreliable. Those over 0.5 Å beyond the nearest atom's covalent radius aren't listed. This is the highest beside each site.

| Nearest site | ELF | Fractional position | Distance (Å) | Next nearest | Its distance (Å) |
| --- | --- | --- | --- | --- | --- |
| I2 | 0.92 | 0.562 0.542 0.100 | 1.04 | Zn5 | 3.07 |
| I14 | 0.92 | 0.031 0.833 0.271 | 1.03 | Zn2 | 2.97 |
| I10 | 0.92 | 0.500 0.312 0.579 | 0.99 | Zn4 | 3.07 |
| I12 | 0.92 | 0.781 0.625 0.529 | 0.99 | Zn4 | 3.04 |
| I6 | 0.92 | 0.875 0.396 0.936 | 0.95 | Zn6 | 2.92 |
| I11 | 0.92 | 0.719 0.958 0.443 | 1.00 | Zn4 | 2.99 |
| I5 | 0.92 | 0.219 0.188 0.807 | 0.95 | Zn3 | 2.94 |
| I7 | 0.92 | 0.094 0.521 0.221 | 1.01 | Zn2 | 3.00 |
| I13 | 0.92 | 0.781 0.896 0.629 | 1.01 | Zn3 | 2.94 |
| I1 | 0.92 | 0.781 0.417 0.700 | 0.96 | Zn3 | 2.93 |
| I8 | 0.92 | 0.438 0.625 0.836 | 0.98 | Zn6 | 2.89 |
| I4 | 0.92 | 0.469 0.833 0.150 | 1.00 | Zn5 | 3.12 |
| I9 | 0.92 | 0.500 0.562 0.407 | 0.96 | Zn7 | 3.02 |
| I3 | 0.92 | 0.125 0.792 0.964 | 0.99 | Zn6 | 3.02 |

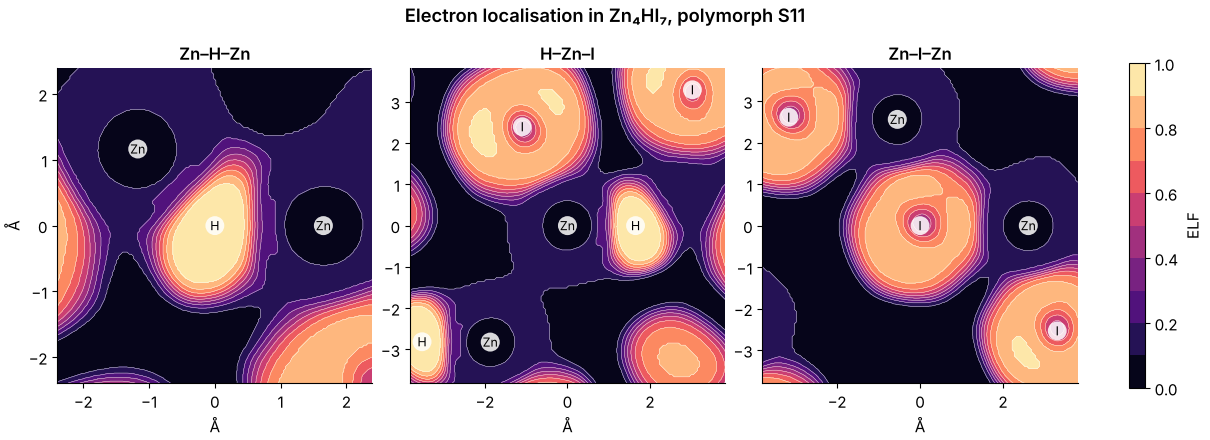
The electron localisation function of the valence electrons in planes through Zn–H–Zn, H–Zn–I and Zn–I–Zn. Atoms within 0.35 Å of a plane are labelled, and values inside their cores mean nothing. Any specks or ragged edges where the density is low are numerical noise.

VASP averages an electron's electrostatic energy in the smooth density over a small sphere round each nucleus. Between atoms of one element, a lower energy tends to bind the core electrons more tightly. It isn't a core level, which also feels exchange and correlation, and the true shape of the atom's own shells inside its sphere. So calculated core levels can split by more or less. These are VASP's values in eV, with the atoms in order of atomic number.

```
 average (electrostatic) potential at core
       1 -33.5881       2 -33.5900       3 -71.7614       4 -71.6791       5 -71.8091
       6 -71.7527       7 -71.6835       8 -71.8321       9 -71.7453      10 -71.7440
      11 -98.3623      12 -98.3745      13 -98.4109      14 -98.2382      15 -98.3670
      16 -98.3720      17 -98.2315      18 -98.3573      19 -98.4045      20 -98.2440
      21 -98.3606      22 -98.2341      23 -98.3583      24 -98.3726
```

| Site | Energy at the core (eV) | Below the element's mean (eV) | Madelung potential of the Bader charges (V) | Of the nominal charges (V) |
| --- | --- | --- | --- | --- |
| Zn1 | -71.761 | +0.01 | -6.01 | -14.98 |
| Zn2 | -71.679 | -0.07 | -6.08 | -15.00 |
| Zn3 | -71.809 | +0.06 | -5.48 | -13.73 |
| Zn4 | -71.753 | 0.00 | -5.51 | -13.69 |
| Zn5 | -71.683 | -0.07 | -6.07 | -14.95 |
| Zn6 | -71.832 | +0.08 | -5.43 | -13.52 |
| Zn7 | -71.745 | -0.01 | -6.04 | -15.13 |
| Zn8 | -71.744 | -0.01 | -5.55 | -13.80 |
| H1 | -33.588 | 0.00 | +7.93 | +19.73 |
| H2 | -33.590 | 0.00 | +7.94 | +19.77 |
| I1 | -98.362 | +0.03 | +3.57 | +8.93 |
| I2 | -98.374 | +0.04 | +3.55 | +8.68 |
| I3 | -98.411 | +0.08 | +3.78 | +9.27 |
| I4 | -98.238 | -0.10 | +3.58 | +8.62 |
| I5 | -98.367 | +0.03 | +3.64 | +9.12 |
| I6 | -98.372 | +0.04 | +3.66 | +9.11 |
| I7 | -98.231 | -0.10 | +3.58 | +8.61 |
| I8 | -98.357 | +0.02 | +3.67 | +9.19 |
| I9 | -98.404 | +0.07 | +3.68 | +9.02 |
| I10 | -98.244 | -0.09 | +3.46 | +8.57 |
| I11 | -98.361 | +0.03 | +3.53 | +8.81 |
| I12 | -98.234 | -0.10 | +3.48 | +8.61 |
| I13 | -98.358 | +0.02 | +3.52 | +8.86 |
| I14 | -98.373 | +0.04 | +3.53 | +8.62 |

The Madelung potentials are Ewald sums over point charges at the other nuclei. A higher one binds electrons more tightly, but it leaves out the atom's own charge and the shapes of its neighbours, so it need not follow small shifts. Their energy, E = ½ Σ qV, is -1.33 eV per atom with the Bader charges and -8.19 with the nominal ones.

## Thermal expansion and heat capacity of polymorph S11

The phonons here are calculated in the learned interatomic potential that was used for the structure search.

A harmonic crystal doesn't expand. A real one does because its frequencies change with strain, so that straining it can lower the phonons' free energy at the cost of some elastic energy. Two routes are taken. The first expands to first order about the static structure, which gives every direction. The second finds the least of the free energy over several volumes, which also gives the bulk modulus against temperature, but it keeps the static shape of the cell at each volume. Neither includes the change of frequency that the phonons' own amplitudes bring.

### Polymorph S11

The structure (P1, 24 atoms) was taken from DFT and relaxed again in the learned potential, since phonons need a structure at rest in the forces that are used. Its volume went from 34.075 to 33.652 Å³ per atom, a change of −1.2%, and the furthest that an atom moved within the cell was 0.043 Å. The conventional cell is then a = 5.352, b = 7.395 and c = 21.930 Å, with α = 91.2°, β = 96.1° and γ = 110.3°.

The force constants come from moving each of the 24 atoms of the primitive cell by ±0.02 Å along three axes, in a supercell of 240 atoms whose shortest repeat is 20.1 Å. On a mesh of 16×12×4 wave vectors, which avoids Γ, the frequencies reach 53.22 THz and average 5.37 THz. As interpolated, the lowest is imaginary, at 0.12i THz, and the 0.03% of the modes that are imaginary or under 0.1 THz are left out of every sum.

The softest interpolated modes were calculated again in supercells that hold their wave vectors, which are given in the conventional cell's reciprocal axes.

| q | Atoms in the supercell | Lowest mode as interpolated (THz) | Calculated directly (THz) |
| --- | --- | --- | --- |
| (−1/37, −5/37, 5/37) | 888 | 0.13i | 0.16 |
| (0, 1/6, −1/6) | 144 | 0.11i | 0.17 |

The mesh's modes are spread as follows, per atom of the crystal. Each mode is divided among the elements by their shares of its kinetic energy.

| Frequency (THz) | All | H | Zn | I |
| --- | --- | --- | --- | --- |
| 0.00 to 1.77 | 1.0610 | 0.0007 | 0.2046 | 0.8557 |
| 1.77 to 3.55 | 0.5573 | 0.0008 | 0.1300 | 0.4265 |
| 3.55 to 5.32 | 0.6646 | 0.0016 | 0.3265 | 0.3365 |
| 5.32 to 7.10 | 0.4668 | 0.0002 | 0.3361 | 0.1306 |
| 12.42 to 14.19 | 0.0725 | 0.0719 | 0.0001 | 0.0005 |
| 14.19 to 15.97 | 0.0109 | 0.0108 | 0.0000 | 0.0001 |
| 26.61 to 28.39 | 0.0833 | 0.0812 | 0.0021 | 0.0000 |
| 51.45 to 53.22 | 0.0833 | 0.0828 | 0.0005 | 0.0000 |

#### Heat capacity and entropy

With x = hν/kT, a mode adds k·x²eˣ/(eˣ − 1)² to the heat capacity, k[x/(eˣ − 1) − ln(1 − e⁻ˣ)] to the entropy, and hν/2 + kT ln(1 − e⁻ˣ) to the free energy. These are averaged over the mesh, and given per atom. The mean square frequency is 114.39 THz², which corresponds to a Debye temperature of (h/k)·√(5⟨ν²⟩/3) = 663 K.

| T (K) | Free energy (meV) | Energy (meV) | Entropy (k) | Cv (k) | Cv (J/(g K)) |
| --- | --- | --- | --- | --- | --- |
| 0 | 33.34 | 33.34 | 0.0000 | 0.0000 | 0.0000 |
| 30 | 32.76 | 34.43 | 0.6471 | 1.0040 | 0.0870 |
| 40 | 32.06 | 35.43 | 0.9775 | 1.2967 | 0.1124 |
| 50 | 31.08 | 36.65 | 1.2937 | 1.5392 | 0.1334 |
| 75 | 27.50 | 40.48 | 2.0083 | 1.9791 | 0.1716 |
| 100 | 22.50 | 45.05 | 2.6170 | 2.2430 | 0.1945 |
| 125 | 16.29 | 50.07 | 3.1363 | 2.4049 | 0.2085 |
| 150 | 9.04 | 55.37 | 3.5847 | 2.5102 | 0.2176 |
| 200 | −8.07 | 66.49 | 4.3259 | 2.6361 | 0.2285 |
| 250 | −28.03 | 78.02 | 4.9226 | 2.7088 | 0.2348 |
| 300 | −50.35 | 89.80 | 5.4210 | 2.7568 | 0.2390 |
| 350 | −74.65 | 101.75 | 5.8487 | 2.7915 | 0.2420 |
| 400 | −100.67 | 113.84 | 6.2232 | 2.8183 | 0.2443 |
| 450 | −128.22 | 126.03 | 6.5565 | 2.8399 | 0.2462 |
| 500 | −157.12 | 138.31 | 6.8567 | 2.8579 | 0.2478 |
| 600 | −218.53 | 163.06 | 7.3803 | 2.8861 | 0.2502 |
| 700 | −284.10 | 188.03 | 7.8269 | 2.9072 | 0.2520 |
| 800 | −353.26 | 213.15 | 8.2162 | 2.9234 | 0.2534 |
| 900 | −425.58 | 238.40 | 8.5613 | 2.9359 | 0.2545 |
| 1000 | −500.71 | 263.74 | 8.8711 | 2.9457 | 0.2554 |

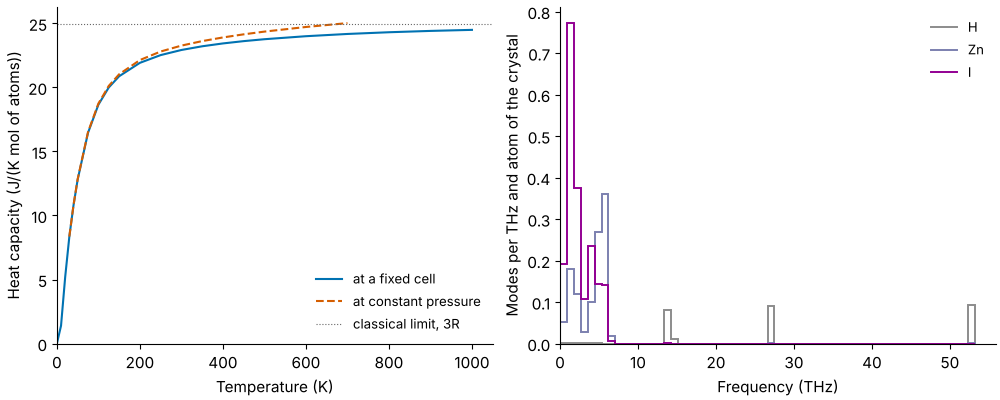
The lattice's heat capacity in S11 (left), and the density of the phonons from which it comes, divided among the elements by their shares of each mode's kinetic energy (right). The curve at constant pressure ends before the strain from warming passes 1.7% in the mean or 3% in one direction.

#### Stiffness

The cell was strained by ±0.6% in each of the six Voigt directions, with shears as engineering strains, and its atoms were relaxed each time. x, y and z are the Cartesian axes in which the conventional cell's unit vectors are a = (1.000, 0.001, 0.000), b = (−0.349, 0.937, 0.004), c = (−0.107, −0.066, 0.992). Stresses are in GPa, and positive in tension.

| Strain | xx | yy | zz | yz | xz | xy | Energy (meV/atom) | Largest shift (Å) |
| --- | --- | --- | --- | --- | --- | --- | --- | --- |
| +xx | 0.095 | 0.042 | 0.090 | 0.001 | −0.007 | −0.007 | 0.061 | 0.015 |
| −xx | −0.096 | −0.045 | −0.094 | 0.000 | 0.006 | 0.007 | 0.062 | 0.015 |
| +yy | 0.042 | 0.097 | 0.042 | −0.007 | −0.006 | −0.003 | 0.064 | 0.018 |
| −yy | −0.046 | −0.106 | −0.044 | 0.007 | 0.006 | 0.003 | 0.068 | 0.018 |
| +zz | 0.089 | 0.041 | 0.160 | 0.025 | 0.000 | −0.008 | 0.102 | 0.025 |
| −zz | −0.094 | −0.044 | −0.167 | −0.025 | −0.002 | 0.008 | 0.105 | 0.024 |
| +yz | 0.000 | −0.008 | 0.026 | 0.023 | −0.002 | −0.005 | 0.016 | 0.020 |
| −yz | −0.001 | 0.006 | −0.027 | −0.023 | 0.002 | 0.005 | 0.016 | 0.019 |
| +xz | −0.007 | −0.007 | 0.001 | −0.002 | 0.084 | 0.004 | 0.055 | 0.015 |
| −xz | 0.006 | 0.006 | −0.002 | 0.002 | −0.085 | −0.004 | 0.055 | 0.015 |
| +xy | −0.008 | −0.004 | −0.008 | −0.005 | 0.004 | 0.047 | 0.031 | 0.015 |
| −xy | 0.006 | 0.002 | 0.006 | 0.006 | −0.004 | −0.047 | 0.032 | 0.014 |

Each column of the stiffness is the difference between two such stresses over 0.012. So C₁₁ = (0.095 − (−0.096))/0.012 = 15.9 GPa. Making the matrix symmetric and giving it the relaxed structure's symmetry changes no entry by more than 0.2 GPa.

| C (GPa) | xx | yy | zz | yz | xz | xy |
| --- | --- | --- | --- | --- | --- | --- |
| xx | 15.9 | 7.3 | 15.3 | 0.1 | −1.1 | −1.1 |
| yy | 7.3 | 16.9 | 7.1 | −1.1 | −1.0 | −0.5 |
| zz | 15.3 | 7.1 | 27.3 | 4.3 | 0.2 | −1.3 |
| yz | 0.1 | −1.1 | 4.3 | 3.8 | −0.4 | −0.9 |
| xz | −1.1 | −1.0 | 0.2 | −0.4 | 14.1 | 0.7 |
| xy | −1.1 | −0.5 | −1.3 | −0.9 | 0.7 | 7.9 |

Its least eigenvalue is 1.7 GPa, so it resists every strain. Its inverse is the compliance S, and one over the sum of S's upper left nine entries is the static bulk modulus under even pressure, 11.6 GPa.

#### Grüneisen parameters

The force constants were calculated again in each of the twelve strained cells. A mode with eigenvector e and angular frequency ω then has γᵢ = −⟨e|∂D/∂εᵢ|e⟩/(2ω²) = −∂ln ω/∂εᵢ, where D is the dynamical matrix, and its volume parameter is the mean of γ along x, y and z. The optical modes at Γ are these. Modes within 0.005 THz share their mean. No separate long-range electric term is added to the phonons, so the splitting of longitudinal from transverse optical modes is missing at Γ and rough near it.

| Mode | THz | Mostly | γ xx | γ yy | γ zz | γ volume |
| --- | --- | --- | --- | --- | --- | --- |
| 4 | 0.45 | I 79% | 2.35 | 5.11 | 1.33 | 2.93 |
| 5 | 0.48 | I 78% | 1.76 | 3.61 | 0.98 | 2.12 |
| 6 | 0.70 | I 75% | 1.66 | 0.85 | 2.04 | 1.52 |
| 7 | 0.87 | I 80% | 0.60 | 0.49 | 1.26 | 0.78 |
| 8 | 0.96 | I 79% | 1.77 | 2.28 | 1.07 | 1.71 |
| 9 | 1.02 | I 82% | 1.56 | 0.81 | 2.51 | 1.63 |
| 10 | 1.09 | I 81% | 1.78 | 0.67 | 1.68 | 1.38 |
| 11 | 1.11 | I 77% | 1.56 | 1.87 | 0.80 | 1.41 |
| 12 | 1.28 | I 82% | 0.91 | 0.37 | 0.66 | 0.65 |
| 13 | 1.32 | I 86% | 1.21 | 0.59 | 1.46 | 1.09 |
| 14 | 1.41 | I 97% | 2.92 | 2.09 | 1.27 | 2.10 |
| 15 | 1.46 | I 90% | 1.36 | 0.56 | 0.83 | 0.92 |
| 16 | 1.47 | I 82% | 1.18 | 1.06 | 0.95 | 1.06 |
| 17 | 1.51 | I 83% | 1.82 | 1.47 | 2.00 | 1.76 |
| 18 | 1.58 | I 68% | 0.15 | 0.36 | 0.25 | 0.25 |
| 19 | 1.64 | I 76% | 0.57 | 0.29 | 0.53 | 0.46 |
| 20 | 1.65 | I 82% | 0.90 | 0.67 | 1.21 | 0.93 |
| 21 | 1.68 | I 83% | 0.93 | 0.46 | 1.13 | 0.84 |
| 22 | 1.71 | I 87% | 1.26 | 0.91 | 1.10 | 1.09 |
| 23 | 1.73 | I 88% | 1.02 | 0.57 | 1.48 | 1.03 |
| 24 | 1.78 | I 68% | 0.59 | 0.40 | 0.75 | 0.58 |
| 25 | 1.79 | I 75% | 0.78 | 0.63 | 0.93 | 0.78 |
| 26 | 1.83 | I 88% | 1.11 | 0.64 | 1.29 | 1.01 |
| 27 | 1.91 | I 89% | 1.53 | 1.04 | 1.23 | 1.26 |
| 28 | 1.98 | I 77% | 0.63 | 0.46 | 0.83 | 0.64 |
| 29 | 2.01 | I 69% | 0.37 | 0.08 | 0.41 | 0.29 |
| 30 | 2.04 | I 81% | 0.67 | 0.08 | 0.71 | 0.49 |
| 31 | 2.10 | I 73% | 0.54 | 0.57 | 0.75 | 0.62 |
| 32 | 2.11 | I 67% | 0.32 | 0.22 | 0.40 | 0.31 |
| 33 | 2.16 | I 75% | 0.45 | 0.58 | 0.22 | 0.42 |
| 34 | 2.19 | I 77% | 0.49 | 0.50 | 0.34 | 0.45 |
| 35 | 2.36 | I 75% | 0.28 | 0.41 | 0.10 | 0.26 |
| 36 | 2.41 | I 63% | −0.06 | 0.32 | 0.20 | 0.15 |
| 37 | 2.80 | I 71% | 0.31 | 0.34 | 0.31 | 0.32 |
| 38 | 3.07 | I 70% | 0.00 | 0.34 | −0.02 | 0.11 |
| 39 | 3.54 | I 98% | 0.55 | 0.50 | 0.77 | 0.61 |
| 40 | 3.64 | I 99% | 0.73 | 0.77 | 0.85 | 0.78 |
| 41 | 3.80 | I 96% | 0.58 | 0.56 | 0.79 | 0.64 |
| 42 | 3.96 | I 96% | 0.40 | 0.40 | 0.68 | 0.49 |
| 43 | 4.13 | I 62% | 0.12 | 0.29 | 0.47 | 0.29 |
| 44 | 4.15 | I 52% | 0.01 | 0.56 | 0.51 | 0.36 |
| 45 | 4.21 | Zn 58% | 0.21 | 0.65 | 0.92 | 0.59 |
| 46 | 4.35 | Zn 52% | 0.68 | 0.27 | 0.95 | 0.63 |
| 47 | 4.52 | Zn 57% | −0.01 | 0.74 | 1.23 | 0.65 |
| 48 | 4.70 | Zn 68% | 0.62 | 0.42 | 0.38 | 0.48 |
| 49 | 4.82 | Zn 58% | 0.05 | 0.60 | 1.16 | 0.60 |
| 50 | 4.90 | Zn 64% | 0.09 | 0.33 | 0.62 | 0.34 |
| 51 | 4.94 | Zn 69% | 0.00 | 0.23 | 0.26 | 0.16 |
| 52 | 5.02 | Zn 65% | 0.23 | 0.43 | 0.82 | 0.49 |
| 53 | 5.14 | Zn 66% | 0.43 | 0.34 | 0.72 | 0.50 |
| 54 | 5.23 | Zn 63% | 0.64 | 0.30 | 0.96 | 0.63 |
| 55 | 5.38 | Zn 69% | 0.46 | 0.26 | 0.76 | 0.49 |
| 56 | 5.46 | Zn 66% | 0.60 | 0.32 | 0.86 | 0.59 |
| 57 | 5.55 | Zn 69% | 0.58 | 0.36 | 0.63 | 0.52 |
| 58 | 5.59 | Zn 72% | 0.54 | 0.29 | 0.38 | 0.41 |
| 59 | 5.63 | Zn 72% | 0.64 | 0.34 | 0.38 | 0.45 |
| 60 | 5.65 | Zn 72% | 0.55 | 0.19 | 0.41 | 0.38 |
| 61 | 5.71 | Zn 72% | 0.56 | 0.34 | 0.49 | 0.46 |
| 62 | 5.80 | Zn 73% | 0.41 | 0.17 | 0.19 | 0.26 |
| 63 | 5.82 | Zn 73% | 0.61 | 0.36 | 0.60 | 0.52 |
| 64 | 6.04 | Zn 74% | 0.53 | 0.26 | 0.62 | 0.47 |
| 65 | 6.07 | Zn 73% | 0.53 | 0.36 | 0.35 | 0.41 |
| 66 | 6.23 | Zn 78% | 0.53 | 0.17 | 0.84 | 0.51 |
| 67 | 13.87 | H 99% | −0.54 | −0.02 | −0.53 | −0.36 |
| 68 | 14.02 | H 99% | −0.57 | −0.02 | −0.57 | −0.39 |
| 69 | 26.87 | H 97% | 1.59 | 0.37 | 1.01 | 0.99 |
| 70 | 27.04 | H 97% | 1.59 | 0.37 | 1.09 | 1.01 |
| 71 | 52.59 | H 99% | 0.31 | 0.05 | 0.38 | 0.25 |
| 72 | 53.01 | H 99% | 0.28 | 0.03 | 0.35 | 0.22 |

Over the whole mesh, with the branches numbered by frequency at each wave vector:

| Branch | Range (THz) | Mean γ | Its standard deviation | Heat capacity at 300 K (k) | Mostly |
| --- | --- | --- | --- | --- | --- |
| 1 | 0.12i to 0.73 | 1.58 | 1.83 | 0.981 | I 79% |
| 2 | 0.11 to 0.79 | 1.58 | 0.83 | 0.999 | I 79% |
| 3 | 0.21 to 0.86 | 1.64 | 1.01 | 0.999 | I 79% |
| 4 | 0.38 to 0.91 | 1.61 | 0.93 | 0.999 | I 79% |
| 5 | 0.51 to 0.96 | 1.58 | 0.81 | 0.999 | I 79% |
| 6 | 0.61 to 1.00 | 1.64 | 0.69 | 0.998 | I 80% |
| 7 | 0.71 to 1.07 | 1.62 | 0.65 | 0.998 | I 81% |
| 8 | 0.85 to 1.11 | 1.54 | 0.56 | 0.998 | I 81% |
| 9 | 0.96 to 1.17 | 1.35 | 0.44 | 0.997 | I 82% |
| 10 | 1.07 to 1.23 | 1.29 | 0.32 | 0.997 | I 81% |
| 11 | 1.13 to 1.27 | 1.16 | 0.29 | 0.997 | I 82% |
| 12 | 1.19 to 1.32 | 1.04 | 0.29 | 0.997 | I 83% |
| 13 | 1.22 to 1.36 | 1.01 | 0.29 | 0.996 | I 83% |
| 14 | 1.27 to 1.41 | 1.07 | 0.41 | 0.996 | I 85% |
| 15 | 1.31 to 1.46 | 1.00 | 0.26 | 0.996 | I 83% |
| 16 | 1.34 to 1.47 | 0.97 | 0.22 | 0.996 | I 83% |
| 17 | 1.37 to 1.54 | 0.96 | 0.21 | 0.996 | I 82% |
| 18 | 1.41 to 1.59 | 0.87 | 0.22 | 0.995 | I 80% |
| 19 | 1.45 to 1.64 | 0.94 | 0.19 | 0.995 | I 81% |
| 20 | 1.48 to 1.67 | 0.94 | 0.23 | 0.995 | I 82% |
| 21 | 1.51 to 1.70 | 1.00 | 0.20 | 0.995 | I 82% |
| 22 | 1.54 to 1.73 | 0.90 | 0.25 | 0.994 | I 80% |
| 23 | 1.58 to 1.75 | 0.88 | 0.26 | 0.994 | I 78% |
| 24 | 1.61 to 1.78 | 0.79 | 0.28 | 0.994 | I 76% |
| 25 | 1.64 to 1.82 | 0.83 | 0.23 | 0.994 | I 79% |
| 26 | 1.68 to 1.85 | 0.90 | 0.26 | 0.993 | I 81% |
| 27 | 1.75 to 1.91 | 0.76 | 0.20 | 0.993 | I 78% |
| 28 | 1.81 to 1.98 | 0.62 | 0.12 | 0.992 | I 77% |
| 29 | 1.94 to 2.03 | 0.47 | 0.13 | 0.992 | I 74% |
| 30 | 2.00 to 2.11 | 0.52 | 0.13 | 0.991 | I 74% |
| 31 | 2.05 to 2.16 | 0.43 | 0.13 | 0.991 | I 72% |
| 32 | 2.11 to 2.23 | 0.53 | 0.16 | 0.990 | I 75% |
| 33 | 2.15 to 2.29 | 0.57 | 0.24 | 0.989 | I 78% |
| 34 | 2.19 to 2.39 | 0.42 | 0.12 | 0.989 | I 77% |
| 35 | 2.33 to 2.44 | 0.32 | 0.09 | 0.988 | I 74% |
| 36 | 2.40 to 2.53 | 0.37 | 0.09 | 0.987 | I 76% |
| 37 | 2.74 to 2.80 | 0.29 | 0.03 | 0.984 | I 73% |
| 38 | 3.02 to 3.07 | 0.10 | 0.02 | 0.980 | I 72% |
| 39 | 3.49 to 3.55 | 0.57 | 0.04 | 0.974 | I 97% |
| 40 | 3.59 to 3.72 | 0.63 | 0.05 | 0.972 | I 97% |
| 41 | 3.76 to 3.82 | 0.61 | 0.02 | 0.970 | I 96% |
| 42 | 3.90 to 4.00 | 0.56 | 0.02 | 0.968 | I 96% |
| 43 | 4.10 to 4.14 | 0.34 | 0.03 | 0.965 | I 58% |
| 44 | 4.15 to 4.24 | 0.53 | 0.11 | 0.963 | Zn 54% |
| 45 | 4.21 to 4.29 | 0.55 | 0.07 | 0.962 | Zn 57% |
| 46 | 4.29 to 4.35 | 0.55 | 0.07 | 0.961 | I 52% |
| 47 | 4.53 to 4.67 | 0.56 | 0.05 | 0.956 | Zn 62% |
| 48 | 4.65 to 4.82 | 0.52 | 0.06 | 0.953 | Zn 64% |
| 49 | 4.77 to 4.89 | 0.53 | 0.04 | 0.952 | Zn 63% |
| 50 | 4.89 to 4.99 | 0.34 | 0.06 | 0.950 | Zn 65% |
| 51 | 4.94 to 5.05 | 0.23 | 0.06 | 0.949 | Zn 67% |
| 52 | 5.01 to 5.12 | 0.38 | 0.10 | 0.947 | Zn 66% |
| 53 | 5.07 to 5.21 | 0.48 | 0.04 | 0.945 | Zn 66% |
| 54 | 5.17 to 5.28 | 0.52 | 0.08 | 0.944 | Zn 65% |
| 55 | 5.21 to 5.39 | 0.50 | 0.07 | 0.942 | Zn 66% |
| 56 | 5.25 to 5.46 | 0.47 | 0.05 | 0.941 | Zn 69% |
| 57 | 5.41 to 5.53 | 0.52 | 0.07 | 0.939 | Zn 69% |
| 58 | 5.47 to 5.61 | 0.48 | 0.10 | 0.937 | Zn 70% |
| 59 | 5.54 to 5.67 | 0.42 | 0.04 | 0.936 | Zn 71% |
| 60 | 5.64 to 5.73 | 0.48 | 0.05 | 0.934 | Zn 73% |
| 61 | 5.70 to 5.80 | 0.46 | 0.04 | 0.933 | Zn 73% |
| 62 | 5.77 to 5.89 | 0.44 | 0.07 | 0.931 | Zn 73% |
| 63 | 5.81 to 6.00 | 0.46 | 0.06 | 0.930 | Zn 73% |
| 64 | 5.88 to 6.13 | 0.52 | 0.06 | 0.927 | Zn 73% |
| 65 | 5.90 to 6.25 | 0.50 | 0.06 | 0.926 | Zn 74% |
| 66 | 6.03 to 6.59 | 0.51 | 0.03 | 0.921 | Zn 76% |
| 67 | 13.82 to 14.02 | −0.39 | 0.01 | 0.673 | H 99% |
| 68 | 13.96 to 14.26 | −0.37 | 0.01 | 0.665 | H 99% |
| 69 | 26.71 to 26.95 | 1.00 | 0.01 | 0.259 | H 97% |
| 70 | 26.86 to 27.18 | 1.02 | 0.01 | 0.255 | H 97% |
| 71 | 52.45 to 52.64 | 0.24 | 0.00 | 0.016 | H 99% |
| 72 | 52.80 to 53.22 | 0.21 | 0.01 | 0.015 | H 99% |

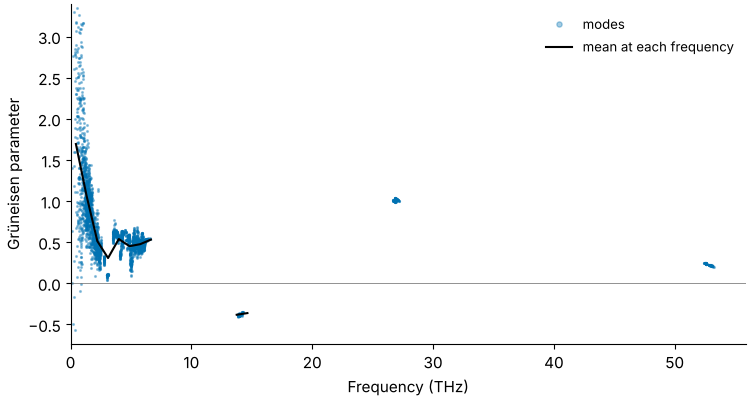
The volume Grüneisen parameters of 2,500 modes of S11 picked at random from the mesh, of which 13 lie outside the plot. A positive one softens as the crystal swells. Modes with a negative one hold 2.2% of the heat capacity at 300 K.

#### Expansion to first order

Warming at a fixed cell builds up a thermal pressure, positive in compression, whose slope with temperature is Σ c·γᵢ/V over the modes, where c is a mode's heat capacity. Letting the cell yield turns that into α = S·Σ c·γ/V. At 300 K, Cv = 2.7568 k per atom and V = 33.652 Å³ per atom, so Cv/V = 1.1310 MPa/K.

| Direction | γ, weighted by heat capacity | Thermal pressure's slope (MPa/K) | α (10⁻⁶/K) |
| --- | --- | --- | --- |
| xx | 0.690 | 0.781 | 22.75 |
| yy | 0.729 | 0.824 | 34.52 |
| zz | 0.797 | 0.902 | 11.13 |
| yz | 0.013 | 0.015 | 2.39 |
| xz | −0.049 | −0.055 | −0.03 |
| xy | −0.016 | −0.018 | 5.04 |

The first three add up to a volume coefficient of 68.4×10⁻⁶/K, and the shears are engineering strains. The tensor's principal values are 11.1, 22.2, 35.1×10⁻⁶/K. Zero-point motion alone swells the static cell by 0.57% in volume. The heat capacity at constant pressure adds T·V·α·C·α, which is 0.0411 k per atom at 300 K.

| T (K) | γ = αBV/Cv | α along a (10⁻⁶/K) | along b | along c | α volume | Volume over the static one (%) | Cp (J/(K mol of atoms)) |
| --- | --- | --- | --- | --- | --- | --- | --- |
| 30 | 1.076 | 14.62 | 20.70 | 0.96 | 38.23 | 0.621 | 8.358 |
| 40 | 0.981 | 17.79 | 23.19 | 1.88 | 45.02 | 0.663 | 10.801 |
| 50 | 0.914 | 19.35 | 24.92 | 3.22 | 49.80 | 0.710 | 12.827 |
| 75 | 0.819 | 20.84 | 27.62 | 6.38 | 57.35 | 0.845 | 16.514 |
| 100 | 0.774 | 21.32 | 29.06 | 8.42 | 61.44 | 0.994 | 18.741 |
| 125 | 0.749 | 21.51 | 29.88 | 9.64 | 63.77 | 1.151 | 20.119 |
| 150 | 0.734 | 21.61 | 30.40 | 10.36 | 65.19 | 1.312 | 21.026 |
| 200 | 0.716 | 21.85 | 30.98 | 11.04 | 66.80 | 1.643 | 22.136 |
| 250 | 0.706 | 22.26 | 31.28 | 11.24 | 67.74 | 1.979 | 22.802 |
| 300 | 0.701 | 22.76 | 31.45 | 11.25 | 68.41 | 2.320 | 23.263 |
| 350 | 0.697 | 23.27 | 31.57 | 11.18 | 68.93 | 2.663 | 23.614 |
| 400 | 0.695 | 23.75 | 31.64 | 11.09 | 69.34 | 3.009 | 23.900 |
| 450 | 0.693 | 24.16 | 31.69 | 11.01 | 69.67 | 3.356 | 24.143 |
| 500 | 0.691 | 24.52 | 31.72 | 10.94 | 69.95 | 3.705 | 24.356 |
| 600 | 0.689 | 25.08 | 31.76 | 10.84 | 70.37 | 4.407 | 24.717 |
| 700 | 0.687 | 25.48 | 31.78 | 10.77 | 70.66 | 5.112 | 25.020 |

Under 30 K the mesh is too coarse for the few modes that count. By 800 K the strain from warming has passed 1.7% in the mean or 3% in one direction, and a theory of first order gives no value.

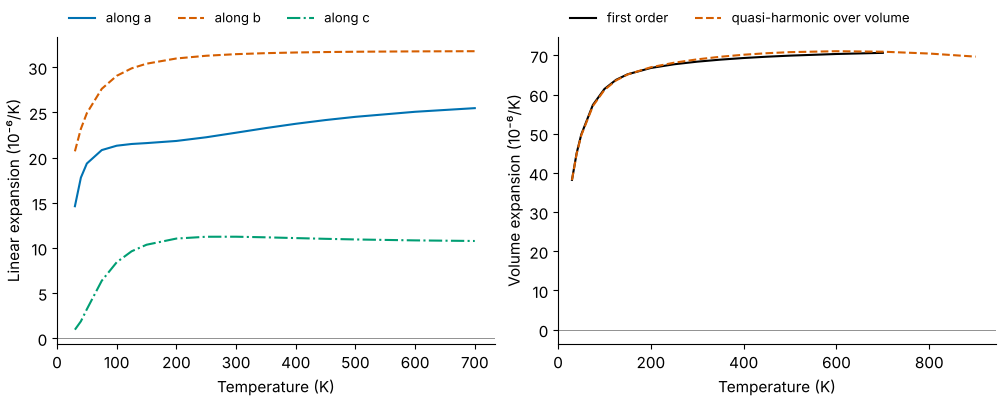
The coefficients of thermal expansion of S11, along the conventional cell's axes to first order (left) and of its volume (right). The first-order curves end before the strain from warming passes 1.7% in the mean or 3% in one direction. The quasi-harmonic curve ends where its least free energy leaves the volumes in the fit, or at 1,000 K.

#### The quasi-harmonic approximation over volume

At each of these volumes the cell's shape and the atoms were relaxed in the static potential, and the phonons were calculated again. Energies are in meV per atom, the static one being measured from the static minimum.

| Change (%) | Volume (Å³/atom) | Static energy | Static pressure (GPa) | Lowest mode (THz) | Mean (THz) | Phonons' free energy at 0 K | 300 K | 600 K | 900 K | In the fit |
| --- | --- | --- | --- | --- | --- | --- | --- | --- | --- | --- |
| −3.5 | 32.474 | 1.62 | 0.459 | 0.08i | 5.458 | 33.86 | −48.35 | −214.77 | −420.02 | yes |
| −2.0 | 32.979 | 0.51 | 0.249 | 0.10i | 5.420 | 33.63 | −49.23 | −216.43 | −422.47 | yes |
| −1.0 | 33.316 | 0.12 | 0.120 | 0.12i | 5.397 | 33.48 | −49.81 | −217.51 | −424.08 | yes |
| 0.0 | 33.652 | 0.00 | 0.000 | 0.12i | 5.374 | 33.34 | −50.35 | −218.53 | −425.58 | yes |
| 1.0 | 33.989 | 0.12 | −0.111 | 0.13i | 5.353 | 33.21 | −50.91 | −219.60 | −427.17 | yes |
| 2.0 | 34.325 | 0.46 | −0.211 | 0.14i | 5.333 | 33.08 | −51.44 | −220.61 | −428.66 | yes |
| 3.5 | 34.830 | 1.34 | −0.345 | 0.15i | 5.306 | 32.91 | −52.18 | −222.00 | −430.70 | yes |
| 5.0 | 35.335 | 2.61 | −0.458 | 0.16i | 5.282 | 32.76 | −52.89 | −223.37 | −432.74 | yes |
| 7.0 | 36.008 | 4.79 | −0.576 | 0.19i | 5.254 | 32.60 | −53.74 | −224.98 | −435.11 | yes |
| 9.5 | 36.849 | 8.09 | −0.667 | 0.21i | 5.231 | 32.45 | −54.62 | −226.68 | −437.63 | no |

Modes that are imaginary or under 0.1 THz are left out of the sums, and take their entropy with them. So the fit uses the longest run of volumes round the static one in which a real lowest mode keeps a third of its frequency, the share that is left out changes by under 0.05%, the cell relaxed, and the results lie on smooth curves.

The static energy is fitted by a third-order Birch–Murnaghan curve, which gives the calculated pressures within 0.01 GPa, and the phonons' free energy by a parabola, which misses it at 300 K by at most 0.024 meV per atom. Their sum F is least at the equilibrium volume. There B = V·∂²F/∂V², α = (∂s/∂V)/B with s the entropy, and Cp = Cv + T·V·B·α².

| T (K) | Volume (Å³/atom) | B (GPa) | α volume (10⁻⁶/K) | The same to first order | Cp (J/(K mol of atoms)) |
| --- | --- | --- | --- | --- | --- |
| 0 | 33.8337 | 11.3 | 0.0 | 0.0 | 0.000 |
| 50 | 33.8823 | 11.2 | 49.6 | 49.8 | 12.858 |
| 75 | 33.9282 | 11.1 | 57.1 | 57.4 | 16.541 |
| 100 | 33.9786 | 11.0 | 61.2 | 61.4 | 18.760 |
| 125 | 34.0316 | 10.9 | 63.6 | 63.8 | 20.130 |
| 150 | 34.0864 | 10.8 | 65.1 | 65.2 | 21.031 |
| 200 | 34.1994 | 10.6 | 67.0 | 66.8 | 22.130 |
| 250 | 34.3152 | 10.5 | 68.1 | 67.7 | 22.788 |
| 300 | 34.4335 | 10.3 | 69.0 | 68.4 | 23.241 |
| 350 | 34.5528 | 10.1 | 69.7 | 68.9 | 23.583 |
| 400 | 34.6738 | 10.0 | 70.2 | 69.3 | 23.858 |
| 450 | 34.7957 | 9.8 | 70.6 | 69.7 | 24.088 |
| 500 | 34.9194 | 9.7 | 70.8 | 69.9 | 24.287 |
| 600 | 35.1676 | 9.4 | 71.1 | 70.4 | 24.613 |
| 700 | 35.4185 | 9.2 | 70.9 | 70.7 | 24.872 |
| 800 | 35.6702 | 9.0 | 70.5 | none | 25.079 |
| 900 | 35.9211 | 8.8 | 69.7 | none | 25.246 |

By 1000 K the least free energy has left the volumes in the fit, and no value is given.

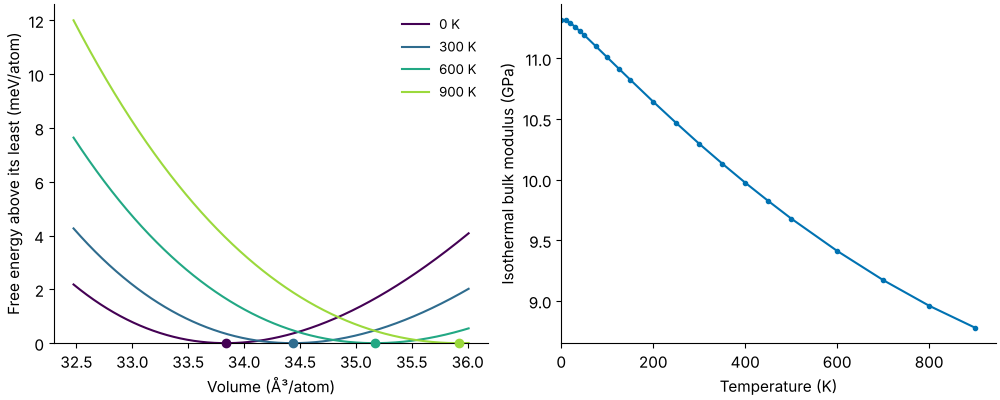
The fitted quasi-harmonic free energy of S11 against volume, each curve measured from its own lowest value, with a dot on each minimum that lies inside the range (left). The bulk modulus is the curvature at the minimum (right).

#### Error bars

The first-order calculation was repeated with a supercell of 120 atoms, a mesh of 12×8×2 and strains of ±1.0%. Its lowest mode is 0.15i THz. At 300 K the two runs give the following.

| Run | α along a (10⁻⁶/K) | along b | along c | α volume | γ = αBV/Cv | Static B (GPa) | Cp (J/(K mol of atoms)) | Entropy (J/(K mol of atoms)) |
| --- | --- | --- | --- | --- | --- | --- | --- | --- |
| Main | 22.76 | 31.45 | 11.25 | 68.41 | 0.70 | 11.59 | 23.26 | 45.07 |
| Repeated | 22.41 | 32.25 | 10.47 | 68.52 | 0.70 | 11.55 | 23.25 | 45.08 |

The fit over volume was repeated without an outer volume.

| Fit | B (GPa) | α volume (10⁻⁶/K) |
| --- | --- | --- |
| All volumes | 10.30 | 69.00 |
| Without the smallest | 10.39 | 68.56 |
| Without the largest | 10.31 | 69.59 |

The potential was tested against r²SCAN+rVV10 in a cell of 24 atoms of S11, at rest and with every atom moved at random by about 0.06 Å along each axis, one way and then the opposite way. The part of the forces that changes sign is harmonic, and the part that keeps its sign is anharmonic.

| Part | DFT's rms force (eV/Å) | The potential's over DFT's, by least squares | Rms miss |
| --- | --- | --- | --- |
| Harmonic | 0.4102 | 1.03 | 4% |
| Anharmonic | 0.1207 | 1.04 | 4% |

Scaling each set of constants to match DFT gives a further row. The expansion goes as the cubic constants over the square of the harmonic ones, γ as their plain ratio, B as the harmonic ones, and the entropy as −1.5R times their logarithm.

| Value | Source | Arithmetic | Change |
| --- | --- | --- | --- |
| Volume expansion, first order (10⁻⁶/K) | supercell, mesh and strain | 68.52 − 68.41 | 0.11 |
| Volume expansion, first order (10⁻⁶/K) | the two theories | 69.00 − 68.41 | 0.59 |
| Volume expansion, first order (10⁻⁶/K) | the potential against DFT | 68.41 × (1.03²/1.04 − 1) | 1.37 |
| Volume expansion, quasi-harmonic over volume (10⁻⁶/K) | the two theories | 68.41 − 69.00 | −0.59 |
| Volume expansion, quasi-harmonic over volume (10⁻⁶/K) | the fit's range | 69.59 − 69.00 | 0.59 |
| Volume expansion, quasi-harmonic over volume (10⁻⁶/K) | the potential against DFT | 69.00 × (1.03²/1.04 − 1) | 1.39 |
| Grüneisen parameter, αBV/Cv | supercell, mesh and strain | 0.70 − 0.70 | 0.00 |
| Grüneisen parameter, αBV/Cv | the two theories | 0.59 × 0.0102, which is BV/Cv in 10⁶ K | 0.01 |
| Grüneisen parameter, αBV/Cv | the potential against DFT | 0.70 × (1.03/1.04 − 1) | −0.01 |
| Cp (J/(K mol of atoms)) | supercell, mesh and strain | 23.25 − 23.26 | −0.01 |
| Cp (J/(K mol of atoms)) | the expansion's bar | 2 × 1.50/68.41 × 0.34, which is Cp − Cv | 0.01 |
| Vibrational entropy (J/(K mol of atoms)) | supercell, mesh and strain | 45.08 − 45.07 | 0.01 |
| Vibrational entropy (J/(K mol of atoms)) | the potential against DFT | 1.5R × ln 1.03 | 0.37 |
| Static bulk modulus (GPa) | supercell, mesh and strain | 11.55 − 11.59 | −0.04 |
| Static bulk modulus (GPa) | the potential against DFT | 11.59 × (1/1.03 − 1) | −0.34 |
| Bulk modulus, quasi-harmonic over volume (GPa) | the fit's range | 10.39 − 10.30 | 0.09 |
| Bulk modulus, quasi-harmonic over volume (GPa) | the potential against DFT | 10.30 × (1/1.03 − 1) | −0.30 |

A value's bar is the root of the sum of the squares of its changes, and at least one in the last place that is printed.

### The polymorph's values

| At 300 K | Value | Error bar | The bar covers |
| --- | --- | --- | --- |
| Volume expansion, first order (10⁻⁶/K) | 68.4 | ±1.5 | supercell, mesh and strain; the two theories; the potential against DFT |
| Volume expansion, quasi-harmonic over volume (10⁻⁶/K) | 69.0 | ±1.6 | the two theories; the fit's range; the potential against DFT |
| Grüneisen parameter, αBV/Cv | 0.70 | ±0.01 | supercell, mesh and strain; the two theories; the potential against DFT |
| Cp (J/(K mol of atoms)) | 23.26 | ±0.01 | supercell, mesh and strain; the expansion's bar |
| Vibrational entropy (J/(K mol of atoms)) | 45.07 | ±0.37 | supercell, mesh and strain; the potential against DFT |
| Static bulk modulus (GPa) | 11.6 | ±0.3 | supercell, mesh and strain; the potential against DFT |
| Bulk modulus, quasi-harmonic over volume (GPa) | 10.3 | ±0.3 | the fit's range; the potential against DFT |
| Cp (J/(g K)) | 0.243 | ±0.001 | supercell, mesh and strain; the expansion's bar |
| Debye temperature of the hot limit, from the mean square frequency (K) | 663 | not calculated | nothing |

The linear expansion of S11 at 300 K, to first order and in 10⁻⁶/K, is:

| Run | Along a | Along b | Along c | Least principal value | Middle | Greatest |
| --- | --- | --- | --- | --- | --- | --- |
| Main | 22.8 | 31.5 | 11.2 | 11.1 | 22.2 | 35.1 |
| Repeated with other settings | 22.4 | 32.2 | 10.5 | 10.3 | 21.8 | 36.4 |

As a test, six supercells were drawn from the harmonic phonons' own distribution of displacements, with zero-point motion. This is the rms force that the harmonic constants miss in them, as a share of the whole, at the first of 100, 300 and 600 K where it passes 40%. A large share need not shift an element's mean frequency much.

| T (K) | All atoms of S11 | H | Zn | I |
| --- | --- | --- | --- | --- |
| 600 | 43% | 44% | 47% | 39% |

No bar covers anharmonicity beyond the quasi-harmonic level or the functional's error. The test against DFT enters only as overall ratios of the forces in a fixed cell, and strains nothing, so the potential's error can be far over these bars, most of all in the bulk modulus. With the force constants interpolated between the supercell's own wave vectors, S11 has imaginary modes down to 0.13i THz, which are left out of any sum that meets them. At q = (−1/37, −5/37, 5/37) in the conventional cell's reciprocal axes, interpolation gives 0.13i THz, and a supercell that holds that wave vector gives 0.16 THz. So that mode is an artefact of the interpolation. In S11 43% of the rms force at 600 K isn't harmonic, so its values at that temperature and above are rough. No separate long-range electric term is added to the phonons, so the splitting of longitudinal from transverse optical modes is missing at Γ and rough near it. Values above room temperature assume that the phase survives.

## Thermal conductivity of the lattice of polymorph S11

The phonons here are calculated in the learned interatomic potential that was used for the structure search.

Phonons carry heat in two ways. Each mode travels as a particle until it is scattered, which gives κ = Σ c·v·v·τ/V from its heat capacity c, group velocity v and lifetime τ. Where branches lie closer together than their widths, heat also passes between them like a wave. That second part, the coherence, comes from the terms of the Green–Kubo formula that join two different branches at one wave vector, each weighted by a Lorentzian of their difference in frequency with the sum of their widths. It is negligible in simple crystals, but its share grows with temperature, and it can dominate in large or soft cells. Both need the modes' widths, and so the cubic part of the energy.

### Polymorph S11

The structure (24 atoms in the primitive cell) is at rest in the potential, and its harmonic constants come from a supercell of 240 atoms.

#### How anharmonic it is

Six supercells were drawn at each temperature from the harmonic phonons' own distribution of displacements, with zero-point motion and without modes under 0.3 THz. The measure is the rms of the force that the harmonic constants miss, over the rms of the whole force. Perturbation theory is taken here to be rough where that passes 0.4.

| T (K) | All atoms | H | Zn | I |
| --- | --- | --- | --- | --- |
| 100 | 0.297 | 0.317 | 0.339 | 0.179 |
| 300 | 0.344 | 0.365 | 0.386 | 0.279 |
| 600 | 0.432 | 0.445 | 0.472 | 0.393 |

#### Third-order force constants

Each atom of the primitive cell was moved by ±0.03 Å along each axis, together with each atom within 6.83 Å of it, in a supercell of 144 atoms. That took 32,256 supercells. From the force F on a third atom, Φ = −[F(+,+) − F(+,−) − F(−,+) + F(−,−)]/(4h²), where h is the step. The constants were kept for the 16,956 ordered sets of three atoms, the first in the primitive cell, that all lie within that range of one another. They should not depend on the order of the three, and averaging over the orders changed them by 0.50%. They should also sum to zero over any one atom, since moving the whole crystal costs nothing. The cut-off breaks that rule slightly, and restoring it changed them by 0.52%.

#### Widths

A mode decays into two others, or merges with one, at a rate given by the golden rule, and its width is that rate over 2π. The sum runs over a mesh of 264 wave vectors, of which 133 are distinct, with tetrahedra for the conservation of energy. Natural isotopes add a width that doesn't depend on temperature. Widths here are full widths in THz, and a lifetime is τ = 1/(2π × width). These are the optical modes at Γ. The rule fails for a mode that is wider than its frequency, and overstates the isotopes' width in a flat branch. No separate long-range electric term is added to the phonons, so the splitting of longitudinal from transverse optical modes is missing at Γ and rough near it.

| Mode | THz | Width at 100 K | 300 K | 600 K | From isotopes | Lifetime at 300 K (ps) |
| --- | --- | --- | --- | --- | --- | --- |
| 4 | 0.45 | 0.0037 | 0.0114 | 0.0228 | 0.0000 | 14.0 |
| 5 | 0.48 | 0.0029 | 0.0091 | 0.0183 | 0.0000 | 17.4 |
| 6 | 0.70 | 0.0051 | 0.0161 | 0.0323 | 0.0000 | 9.88 |
| 7 | 0.87 | 0.0034 | 0.0108 | 0.0217 | 0.0000 | 14.7 |
| 8 | 0.96 | 0.0054 | 0.0176 | 0.0356 | 0.0000 | 9.00 |
| 9 | 1.02 | 0.0038 | 0.0121 | 0.0243 | 0.0000 | 13.1 |
| 10 | 1.09 | 0.0034 | 0.0107 | 0.0214 | 0.0000 | 14.9 |
| 11 | 1.11 | 0.0052 | 0.0164 | 0.0331 | 0.0000 | 9.66 |
| 12 | 1.28 | 0.0090 | 0.0301 | 0.0609 | 0.0001 | 5.27 |
| 13 | 1.32 | 0.0056 | 0.0176 | 0.0353 | 0.0001 | 9.02 |
| 14 | 1.41 | 0.0308 | 0.0928 | 0.1857 | 0.0000 | 1.71 |
| 15 | 1.46 | 0.0071 | 0.0220 | 0.0441 | 0.0001 | 7.22 |
| 16 | 1.47 | 0.0094 | 0.0304 | 0.0614 | 0.0001 | 5.22 |
| 17 | 1.51 | 0.0089 | 0.0284 | 0.0571 | 0.0001 | 5.59 |
| 18 | 1.58 | 0.0053 | 0.0183 | 0.0371 | 0.0002 | 8.59 |
| 19 | 1.64 | 0.0068 | 0.0217 | 0.0438 | 0.0002 | 7.27 |
| 20 | 1.65 | 0.0076 | 0.0244 | 0.0492 | 0.0001 | 6.47 |
| 21 | 1.68 | 0.0083 | 0.0261 | 0.0525 | 0.0002 | 6.06 |
| 22 | 1.71 | 0.0094 | 0.0295 | 0.0594 | 0.0001 | 5.37 |
| 23 | 1.73 | 0.0083 | 0.0261 | 0.0524 | 0.0001 | 6.08 |
| 24 | 1.78 | 0.0091 | 0.0309 | 0.0626 | 0.0001 | 5.13 |
| 25 | 1.79 | 0.0095 | 0.0301 | 0.0607 | 0.0001 | 5.25 |
| 26 | 1.83 | 0.0117 | 0.0368 | 0.0741 | 0.0000 | 4.32 |
| 27 | 1.91 | 0.0119 | 0.0363 | 0.0728 | 0.0001 | 4.38 |
| 28 | 1.98 | 0.0094 | 0.0296 | 0.0596 | 0.0001 | 5.35 |
| 29 | 2.01 | 0.0085 | 0.0264 | 0.0530 | 0.0003 | 5.95 |
| 30 | 2.04 | 0.0145 | 0.0436 | 0.0872 | 0.0003 | 3.63 |
| 31 | 2.10 | 0.0104 | 0.0318 | 0.0637 | 0.0003 | 4.97 |
| 32 | 2.11 | 0.0105 | 0.0326 | 0.0653 | 0.0005 | 4.81 |
| 33 | 2.16 | 0.0115 | 0.0350 | 0.0700 | 0.0001 | 4.54 |
| 34 | 2.19 | 0.0135 | 0.0406 | 0.0812 | 0.0002 | 3.91 |
| 35 | 2.36 | 0.0118 | 0.0354 | 0.0709 | 0.0004 | 4.44 |
| 36 | 2.41 | 0.0102 | 0.0311 | 0.0624 | 0.0011 | 4.95 |
| 37 | 2.80 | 0.0113 | 0.0341 | 0.0683 | 0.0034 | 4.25 |
| 38 | 3.07 | 0.0140 | 0.0429 | 0.0860 | 0.0064 | 3.23 |
| 39 | 3.54 | 0.0194 | 0.0586 | 0.1174 | 0.0000 | 2.71 |
| 40 | 3.64 | 0.0223 | 0.0664 | 0.1329 | 0.0000 | 2.40 |
| 41 | 3.80 | 0.0186 | 0.0564 | 0.1130 | 0.0001 | 2.82 |
| 42 | 3.96 | 0.0188 | 0.0575 | 0.1152 | 0.0001 | 2.77 |
| 43 | 4.13 | 0.0304 | 0.0998 | 0.2014 | 0.0102 | 1.45 |
| 44 | 4.15 | 0.0439 | 0.1466 | 0.2964 | 0.0000 | 1.09 |
| 45 | 4.21 | 0.0379 | 0.1256 | 0.2538 | 0.1013 | 0.702 |
| 46 | 4.35 | 0.0270 | 0.0839 | 0.1684 | 0.0292 | 1.41 |
| 47 | 4.52 | 0.0515 | 0.1676 | 0.3381 | 0.0000 | 0.950 |
| 48 | 4.70 | 0.0254 | 0.0807 | 0.1623 | 0.0044 | 1.87 |
| 49 | 4.82 | 0.0298 | 0.0931 | 0.1870 | 0.0327 | 1.27 |
| 50 | 4.90 | 0.0191 | 0.0584 | 0.1171 | 0.0531 | 1.43 |
| 51 | 4.94 | 0.0164 | 0.0493 | 0.0986 | 0.0078 | 2.79 |
| 52 | 5.02 | 0.0330 | 0.0988 | 0.1975 | 0.0049 | 1.54 |
| 53 | 5.14 | 0.0210 | 0.0614 | 0.1225 | 0.0101 | 2.23 |
| 54 | 5.23 | 0.0166 | 0.0481 | 0.0959 | 0.0248 | 2.18 |
| 55 | 5.38 | 0.0260 | 0.0739 | 0.1471 | 0.0162 | 1.77 |
| 56 | 5.46 | 0.0191 | 0.0539 | 0.1072 | 0.0100 | 2.49 |
| 57 | 5.55 | 0.0241 | 0.0676 | 0.1344 | 0.0224 | 1.77 |
| 58 | 5.59 | 0.0231 | 0.0648 | 0.1286 | 0.0115 | 2.09 |
| 59 | 5.63 | 0.0240 | 0.0671 | 0.1332 | 0.0300 | 1.64 |
| 60 | 5.65 | 0.0254 | 0.0710 | 0.1410 | 0.0152 | 1.85 |
| 61 | 5.71 | 0.0328 | 0.0913 | 0.1813 | 0.0164 | 1.48 |
| 62 | 5.80 | 0.1021 | 0.2781 | 0.5507 | 0.0449 | 0.493 |
| 63 | 5.82 | 0.0421 | 0.1164 | 0.2308 | 0.0213 | 1.16 |
| 64 | 6.04 | 0.0429 | 0.1170 | 0.2317 | 0.0167 | 1.19 |
| 65 | 6.07 | 0.0362 | 0.0988 | 0.1956 | 0.0558 | 1.03 |
| 66 | 6.23 | 0.0440 | 0.1193 | 0.2360 | 0.0137 | 1.20 |
| 67 | 13.87 | 0.0032 | 0.0099 | 0.0199 | 0.2261 | 0.674 |
| 68 | 14.02 | 0.0018 | 0.0053 | 0.0105 | 0.1549 | 0.994 |
| 69 | 26.87 | 0.0051 | 0.0159 | 0.0320 | 0.7072 | 0.220 |
| 70 | 27.04 | 0.0060 | 0.0175 | 0.0348 | 0.4518 | 0.339 |
| 71 | 52.59 | 0.0565 | 0.1847 | 0.3771 | the rule fails | none |
| 72 | 53.01 | 0.1299 | 0.3596 | 0.7051 | 0.9692 | 0.120 |

Over the whole mesh at 300 K, with the branches numbered by frequency and the means weighted by heat capacity:

| Branch | Mean THz | Heat capacity (kJ/(m³ K)) | Mean speed (km/s) | Mean width (THz) | Particle conductivity (mW/(m K)) |
| --- | --- | --- | --- | --- | --- |
| 1 | 0.50 | 16.8 | 0.882 | 0.0187 | 94.5 |
| 2 | 0.59 | 17.0 | 0.712 | 0.0161 | 61.6 |
| 3 | 0.68 | 17.0 | 0.651 | 0.0170 | 47.1 |
| 4 | 0.75 | 17.1 | 0.700 | 0.0170 | 46.1 |
| 5 | 0.82 | 17.1 | 0.713 | 0.0173 | 41.3 |
| 6 | 0.89 | 17.1 | 0.625 | 0.0179 | 28.6 |
| 7 | 0.96 | 17.1 | 0.591 | 0.0184 | 30.1 |
| 8 | 1.03 | 17.1 | 0.500 | 0.0186 | 18.7 |
| 9 | 1.10 | 17.1 | 0.547 | 0.0184 | 22.0 |
| 10 | 1.16 | 17.0 | 0.419 | 0.0189 | 13.8 |
| 11 | 1.21 | 17.0 | 0.367 | 0.0189 | 9.5 |
| 12 | 1.26 | 17.0 | 0.293 | 0.0211 | 5.2 |
| 13 | 1.29 | 17.0 | 0.242 | 0.0223 | 3.3 |
| 14 | 1.33 | 17.0 | 0.255 | 0.0277 | 3.3 |
| 15 | 1.37 | 17.0 | 0.255 | 0.0236 | 3.2 |
| 16 | 1.40 | 17.0 | 0.238 | 0.0215 | 2.9 |
| 17 | 1.44 | 17.0 | 0.254 | 0.0211 | 3.5 |
| 18 | 1.48 | 17.0 | 0.253 | 0.0210 | 3.4 |
| 19 | 1.52 | 17.0 | 0.233 | 0.0219 | 2.8 |
| 20 | 1.55 | 17.0 | 0.265 | 0.0237 | 3.7 |
| 21 | 1.59 | 17.0 | 0.237 | 0.0248 | 2.5 |
| 22 | 1.62 | 17.0 | 0.271 | 0.0244 | 3.3 |
| 23 | 1.65 | 17.0 | 0.220 | 0.0256 | 2.1 |
| 24 | 1.68 | 17.0 | 0.243 | 0.0257 | 2.9 |
| 25 | 1.72 | 17.0 | 0.277 | 0.0268 | 3.3 |
| 26 | 1.76 | 17.0 | 0.299 | 0.0284 | 3.7 |
| 27 | 1.83 | 17.0 | 0.301 | 0.0298 | 3.4 |
| 28 | 1.90 | 17.0 | 0.359 | 0.0297 | 5.1 |
| 29 | 1.98 | 17.0 | 0.235 | 0.0311 | 2.1 |
| 30 | 2.05 | 16.9 | 0.268 | 0.0322 | 2.5 |
| 31 | 2.11 | 16.9 | 0.300 | 0.0347 | 3.0 |
| 32 | 2.17 | 16.9 | 0.221 | 0.0398 | 1.4 |
| 33 | 2.23 | 16.9 | 0.214 | 0.0427 | 1.4 |
| 34 | 2.30 | 16.9 | 0.259 | 0.0411 | 1.9 |
| 35 | 2.38 | 16.9 | 0.190 | 0.0392 | 1.0 |
| 36 | 2.46 | 16.9 | 0.161 | 0.0435 | 0.6 |
| 37 | 2.78 | 16.8 | 0.066 | 0.0422 | 0.1 |
| 38 | 3.05 | 16.8 | 0.071 | 0.0498 | 0.1 |
| 39 | 3.53 | 16.6 | 0.064 | 0.0673 | 0.1 |
| 40 | 3.66 | 16.6 | 0.129 | 0.0652 | 0.3 |
| 41 | 3.79 | 16.6 | 0.084 | 0.0705 | 0.1 |
| 42 | 3.94 | 16.5 | 0.092 | 0.0654 | 0.2 |
| 43 | 4.12 | 16.5 | 0.072 | 0.1224 | 0.0 |
| 44 | 4.21 | 16.5 | 0.101 | 0.1625 | 0.1 |
| 45 | 4.25 | 16.5 | 0.101 | 0.1583 | 0.1 |
| 46 | 4.32 | 16.4 | 0.103 | 0.0957 | 0.1 |
| 47 | 4.60 | 16.3 | 0.200 | 0.1304 | 0.4 |
| 48 | 4.74 | 16.3 | 0.239 | 0.1050 | 0.9 |
| 49 | 4.83 | 16.3 | 0.176 | 0.1079 | 0.4 |
| 50 | 4.93 | 16.2 | 0.166 | 0.0930 | 0.4 |
| 51 | 4.99 | 16.2 | 0.119 | 0.0879 | 0.2 |
| 52 | 5.06 | 16.2 | 0.243 | 0.0866 | 0.8 |
| 53 | 5.16 | 16.2 | 0.236 | 0.0867 | 0.7 |
| 54 | 5.23 | 16.1 | 0.221 | 0.0797 | 0.7 |
| 55 | 5.29 | 16.1 | 0.304 | 0.0706 | 1.8 |
| 56 | 5.38 | 16.1 | 0.311 | 0.0824 | 1.7 |
| 57 | 5.46 | 16.0 | 0.181 | 0.0888 | 0.5 |
| 58 | 5.54 | 16.0 | 0.218 | 0.0901 | 0.7 |
| 59 | 5.61 | 16.0 | 0.219 | 0.0971 | 0.5 |
| 60 | 5.68 | 16.0 | 0.179 | 0.1201 | 0.3 |
| 61 | 5.74 | 15.9 | 0.195 | 0.1422 | 0.3 |
| 62 | 5.81 | 15.9 | 0.202 | 0.1908 | 0.3 |
| 63 | 5.87 | 15.9 | 0.285 | 0.1783 | 0.5 |
| 64 | 5.99 | 15.8 | 0.289 | 0.1445 | 0.6 |
| 65 | 6.04 | 15.8 | 0.324 | 0.1538 | 0.7 |
| 66 | 6.23 | 15.7 | 0.548 | 0.1538 | 2.2 |
| 67 | 13.91 | 11.5 | 0.207 | 0.1449 | 0.3 |
| 68 | 14.11 | 11.4 | 0.337 | 0.1045 | 1.0 |
| 69 | 26.82 | 4.4 | 0.230 | 0.6305 | 0.0 |
| 70 | 26.99 | 4.4 | 0.297 | 0.5328 | 0.1 |
| 71 | 52.55 | 0.3 | 0.235 | the rule fails | 0.0 |
| 72 | 53.01 | 0.3 | 0.484 | 1.2989 | 0.0 |

The heat capacity comes to 1.13 MJ/(m³ K), and the last column to 0.502 W/(m K). The mean mode moves at 0.29 km/s and has a width of 0.067 THz, against a mean spacing between branches of 53.22/72 = 0.74 THz. Weighted by the particle conductivity, the median speed is 1.05 km/s, the median lifetime 11 ps and the median mean free path 12 nm.

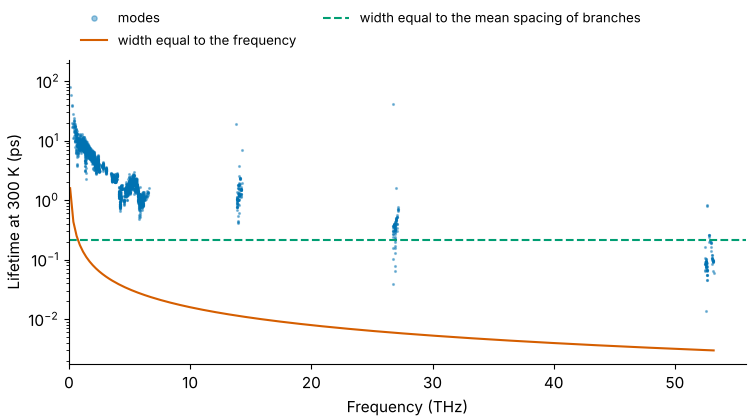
The lifetimes at 300 K of 2,500 modes of S11, picked at random from the mesh's distinct wave vectors. Modes below the dashed line overlap their neighbours, as do some above it where branches crowd. Below the solid line a mode would hardly oscillate, and none of those drawn lies there. The short lifetimes in flat branches from 52.6 THz up are probably artefacts of the rule for isotopes, which fails there.

#### The conductivity

Conductivities are in W/(m K). x, y and z are the Cartesian axes in which the conventional cell's unit vectors are a = (1.000, 0.001, 0.000), b = (−0.349, 0.937, 0.004), c = (−0.107, −0.066, 0.992).

| T (K) | xx | yy | zz | yz | xz | xy | Mean as particles | Mean between branches | Mean in total | Width ÷ frequency, capped at 100%, mean by heat capacity |
| --- | --- | --- | --- | --- | --- | --- | --- | --- | --- | --- |
| 50 | 3.611 | 1.908 | 4.022 | 0.767 | 0.056 | 0.020 | 3.154 | 0.026 | 3.180 | 0.3% |
| 100 | 1.790 | 0.930 | 2.017 | 0.385 | 0.034 | 0.013 | 1.517 | 0.063 | 1.579 | 0.6% |
| 150 | 1.231 | 0.635 | 1.407 | 0.268 | 0.028 | 0.011 | 1.004 | 0.087 | 1.091 | 0.9% |
| 200 | 0.963 | 0.491 | 1.115 | 0.212 | 0.024 | 0.010 | 0.752 | 0.105 | 0.856 | 1.2% |
| 300 | 0.703 | 0.352 | 0.834 | 0.158 | 0.020 | 0.009 | 0.502 | 0.128 | 0.630 | 1.8% |
| 400 | 0.577 | 0.284 | 0.697 | 0.131 | 0.018 | 0.008 | 0.377 | 0.142 | 0.520 | 2.3% |
| 500 | 0.503 | 0.245 | 0.616 | 0.115 | 0.016 | 0.007 | 0.302 | 0.152 | 0.455 | 2.9% |
| 600 | 0.454 | 0.219 | 0.562 | 0.104 | 0.014 | 0.007 | 0.252 | 0.159 | 0.412 | 3.4% |
| 750 | 0.405 | 0.195 | 0.508 | 0.093 | 0.013 | 0.006 | 0.202 | 0.167 | 0.369 | 4.3% |
| 900 | 0.372 | 0.179 | 0.470 | 0.085 | 0.011 | 0.006 | 0.169 | 0.171 | 0.341 | 5.1% |

At 300 K the principal values are 0.305, 0.701 and 0.883, and the terms between branches give 20% of the mean. From 300 to 600 K the mean goes as T to the power −0.61, where particles with a classical heat capacity would give −1. The value at 50 K hangs on few modes, and is the least sure.

With the heat capacity C, the mean conductivity gives the diffusivity κ/C, which sets how fast a change of temperature spreads, and the effusivity √(κC), which sets how much heat a surface takes up.

| T (K) | κ (W/(m K)) | C (MJ/(m³ K)) | Diffusivity (mm²/s) | Effusivity (W √s/(m² K)) |
| --- | --- | --- | --- | --- |
| 100 | 1.58 | 0.920 | 1.72 | 1210 |
| 300 | 0.630 | 1.13 | 0.557 | 840 |
| 600 | 0.412 | 1.18 | 0.348 | 700 |

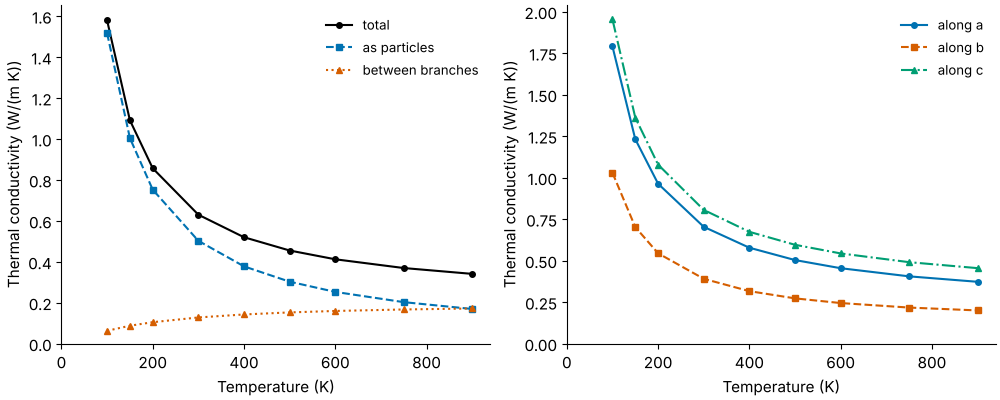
The lattice's thermal conductivity of S11, from the first run (on a mesh, with Lorentzian lines), as the mean over directions with its two parts (left), and in total along the conventional cell's axes (right).

#### Which phonons carry it

| Frequency (THz) | Particle conductivity at 300 K (mW/(m K)) |
| --- | --- |
| 0.00 to 2.66 | 484.8 |
| 2.66 to 5.32 | 7.3 |
| 5.32 to 7.98 | 8.6 |
| 7.98 to 10.64 | 0.0 |
| 10.64 to 13.30 | 0.0 |
| 13.30 to 15.97 | 1.2 |
| 15.97 to 18.63 | 0.0 |
| 18.63 to 21.29 | 0.0 |
| 21.29 to 23.95 | 0.0 |
| 23.95 to 26.61 | 0.0 |
| 26.61 to 29.27 | 0.1 |
| 29.27 to 31.93 | 0.0 |
| 31.93 to 34.59 | 0.0 |
| 34.59 to 37.25 | 0.0 |
| 37.25 to 39.91 | 0.0 |
| 39.91 to 42.57 | 0.0 |
| 42.57 to 45.24 | 0.0 |
| 45.24 to 47.90 | 0.0 |
| 47.90 to 50.56 | 0.0 |
| 50.56 to 53.22 | 0.0 |

| Mean free path up to (nm) | Share of the particle conductivity |
| --- | --- |
| 0.24 | 0.3% |
| 0.48 | 1.2% |
| 0.96 | 3.2% |
| 1.9 | 8.4% |
| 3.9 | 20.1% |
| 7.7 | 34.3% |
| 15 | 59.0% |
| 31 | 82.5% |
| 62 | 94.0% |

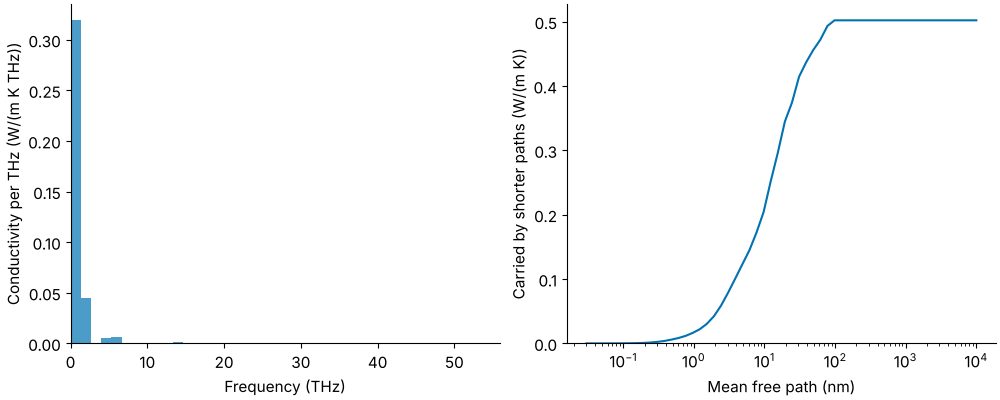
Which phonons of S11 carry the particle part of the conductivity at 300 K, by frequency (left) and accumulated over mean free path (right). Half of it comes from under 0.7 THz, and half from paths shorter than 12 nm.

Walls a distance L apart add a rate of about v/L to each mode. This is the mean conductivity with them, taking the terms between branches as unchanged, beside that of an isotopically pure crystal.

| T (K) | Large crystal | L = 10 nm | L = 30 nm | L = 100 nm | L = 1,000 nm | No isotopes |
| --- | --- | --- | --- | --- | --- | --- |
| 100 | 1.58 | 0.460 | 0.761 | 1.11 | 1.50 | 1.60 |
| 300 | 0.630 | 0.368 | 0.474 | 0.560 | 0.621 | 0.651 |
| 600 | 0.412 | 0.316 | 0.362 | 0.392 | 0.410 | 0.427 |

#### Convergence

At 300 K, as means over directions in W/(m K):

| Run | Wave vectors | Range of the constants (Å) | As particles | Between branches | Total |
| --- | --- | --- | --- | --- | --- |
| Main | 264 | 6.83 | 0.502 | 0.128 | 0.630 |
| Coarser mesh | 108 | 6.83 | 0.480 | 0.128 | 0.608 |
| Coarser mesh and shorter range | 108 | 5.62 | 0.434 | 0.133 | 0.566 |

The bar below also uses the test against r²SCAN+rVV10 that was made for the thermal expansion, in which the potential's harmonic forces were 1.03 times DFT's, and its anharmonic ones 1.04 times.

The runs' differences give an error bar on the mean at 300 K. Where the finer mesh gives more, what a mesh misses is taken to go as its spacing. The particle part goes as the harmonic constants to the power 3.5, over the square of the cubic ones, and the coherence roughly as the root of the harmonic ones. Scaling each set to match DFT's forces gives the last two rows.

| Source | Arithmetic | Change (W/(m K)) |
| --- | --- | --- |
| Mesh, carried on to an endless one | (0.630 − 0.608)/(∛(264/108) − 1) | 0.063 |
| Range of the constants | 0.566 − 0.608 | −0.042 |
| The potential against DFT, in the particle part | 0.502 × (1.04²/1.03^3.5 − 1) | −0.012 |
| The potential against DFT, in the coherence | 0.128 × (1/√1.03 − 1) | −0.002 |

The root of the sum of their squares is 0.077 W/(m K).

A finite mesh misses the longest sound waves, and relaxation times treat collisions that keep the crystal momentum as if they resisted the flow. Both tend to make the value too low, and leaving out four-phonon scattering and defects makes it too high.

### The polymorph's values

At 300 K the mean is 0.63 ± 0.08 W/(m K). That bar is the mean's alone, and covers the mesh and the range of the third-order constants, and the potential's difference from DFT. It doesn't cover the harmonic supercell's size, four-phonon scattering, the shift of frequencies with temperature or defects, which may matter more.

At 300 K S11 conducts 0.703, 0.390 and 0.805 W/(m K) along its conventional axes a, b and c. Half of its particle part comes from mean free paths under 12 nm, and grains of 30 nm would bring the mean down to 0.474 W/(m K).

With the force constants interpolated between the supercell's own wave vectors, S11 has imaginary modes down to 0.13i THz, which are left out of any sum that meets them. At q = (−1/37, −5/37, 5/37) in the conventional cell's reciprocal axes, interpolation gives 0.13i THz, and a supercell that holds that wave vector gives 0.16 THz. So that mode is an artefact of the interpolation. In S11 43% of the rms force at 600 K isn't harmonic, so its values at that temperature and above are rough. No separate long-range electric term is added to the phonons, so the splitting of longitudinal from transverse optical modes is missing at Γ and rough near it. The values are for a perfect crystal, and assume that the phase survives at each temperature.



Further known sources of error: the mesh of k-points or wave vectors.

## Powder patterns and thermal motion of polymorph S11

DFT here is VASP in r²SCAN+rVV10.

The phonons here are calculated in the learned interatomic potential that was used for the structure search.

A powder pattern is how a laboratory would recognise the phase. The lines' places follow from the cell by Bragg's law, λ = 2d sin θ, and their strengths from the structure factor F = Σ f·exp(−2π² g·U·g)·exp(2πi g·r), summed over the atoms. Here g is the reciprocal vector of length 1/d, r an atom's place, U its tensor of mean square displacements, and f its scattering strength. For X-rays f starts at the atomic number and falls with sin θ/λ, and for neutrons it's a fixed length, which doesn't grow with the atomic number. Both come from standard tables for neutral, natural atoms. The wavelength is set to λ = 1.5406 Å (copper Kα₁) throughout.

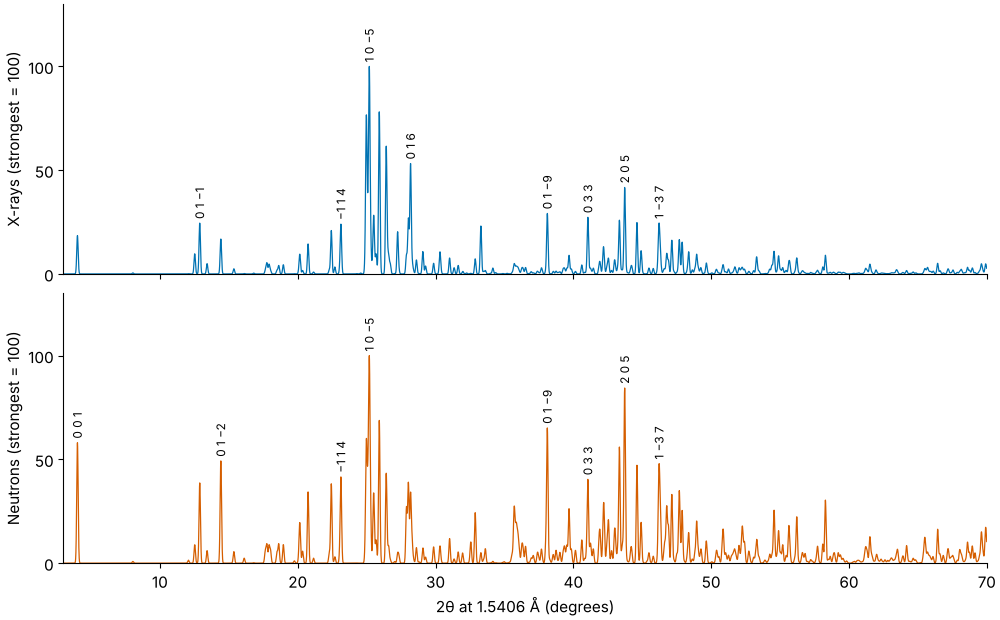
The calculated powder pattern of S11, for X-rays (top) and neutrons (bottom). Lines are given a full width of 0.12°, and some strong peaks are labelled, in the conventional cell of S11, by the reflection that adds the most at their top.

### Polymorph S11

DFT's static cell, in P1, has a = 5.324, b = 7.462 and c = 22.099 Å, with α = 91.7°, β = 96.1° and γ = 110.1°. The thermal strain comes from the learned potential's phonons in twelve strained cells. To first order it is the elastic compliance times Σ E·γ/V, where E is a mode's energy with its zero-point part, γ its Grüneisen tensor and V the volume. At 300 K that gives 1.04%, 0.96% and 0.30% along a, b and c. The cell then has a = 5.380, b = 7.534 and c = 22.165 Å, with α = 91.6°, β = 96.2° and γ = 110.0°, which is 2.3% larger in volume. The fractional coordinates are left as DFT's.

#### Thermal motion

An atom of mass m has U = Σ E·e·e*/(m·ω²), averaged over the mesh's wave vectors and summed over the branches, where E is a mode's energy with its zero-point part and e the atom's part of its eigenvector. These come from the learned potential's harmonic phonons, on a mesh of 16×12×4. A finite mesh misses a little of the longest waves' motion. At 300 K the distinct sites have the following, in Å², with B = 8π²U for the mean.

| Element and Wyckoff letter | x | y | z | Least U | Middle | Greatest | Mean U | B |
| --- | --- | --- | --- | --- | --- | --- | --- | --- |
| H a | 0.6471 | 0.2384 | 0.3080 | 0.0315 | 0.0614 | 0.0711 | 0.0546 | 4.31 |
| H a | 0.9572 | 0.1283 | 0.0654 | 0.0315 | 0.0600 | 0.0692 | 0.0536 | 4.23 |
| Zn a | 0.1739 | 0.2036 | 0.0154 | 0.0261 | 0.0275 | 0.0350 | 0.0296 | 2.33 |
| Zn a | 0.7824 | 0.1339 | 0.2606 | 0.0236 | 0.0318 | 0.0371 | 0.0308 | 2.43 |
| Zn a | 0.8837 | 0.8012 | 0.7546 | 0.0252 | 0.0291 | 0.0308 | 0.0284 | 2.24 |
| Zn a | 0.0605 | 0.3601 | 0.4858 | 0.0246 | 0.0317 | 0.0335 | 0.0299 | 2.36 |
| Zn a | 0.8199 | 0.2327 | 0.1125 | 0.0235 | 0.0316 | 0.0368 | 0.0306 | 2.42 |
| Zn a | 0.5423 | 0.0101 | 0.8853 | 0.0248 | 0.0284 | 0.0319 | 0.0284 | 2.24 |
| Zn a | 0.4296 | 0.1640 | 0.3578 | 0.0266 | 0.0285 | 0.0356 | 0.0302 | 2.39 |
| Zn a | 0.2285 | 0.5922 | 0.6263 | 0.0246 | 0.0314 | 0.0322 | 0.0294 | 2.32 |
| I a | 0.9606 | 0.4880 | 0.7195 | 0.0235 | 0.0272 | 0.0361 | 0.0289 | 2.28 |
| I a | 0.6156 | 0.4779 | 0.0635 | 0.0284 | 0.0308 | 0.0409 | 0.0334 | 2.64 |
| I a | 0.2868 | 0.9012 | 0.9807 | 0.0239 | 0.0271 | 0.0380 | 0.0297 | 2.34 |
| I a | 0.4552 | 0.9598 | 0.1619 | 0.0260 | 0.0275 | 0.0532 | 0.0356 | 2.81 |
| I a | 0.3031 | 0.1090 | 0.7890 | 0.0237 | 0.0246 | 0.0371 | 0.0284 | 2.25 |
| I a | 0.9631 | 0.3184 | 0.9188 | 0.0252 | 0.0255 | 0.0377 | 0.0295 | 2.33 |
| I a | 0.1473 | 0.4066 | 0.2113 | 0.0259 | 0.0273 | 0.0535 | 0.0356 | 2.81 |
| I a | 0.6264 | 0.6995 | 0.8497 | 0.0232 | 0.0267 | 0.0363 | 0.0288 | 2.27 |
| I a | 0.3265 | 0.4704 | 0.3922 | 0.0246 | 0.0281 | 0.0392 | 0.0306 | 2.42 |
| I a | 0.3108 | 0.2841 | 0.5855 | 0.0241 | 0.0282 | 0.0347 | 0.0290 | 2.29 |
| I a | 0.6369 | 0.0529 | 0.4557 | 0.0265 | 0.0269 | 0.0392 | 0.0309 | 2.44 |
| I a | 0.9780 | 0.6687 | 0.5267 | 0.0243 | 0.0283 | 0.0345 | 0.0290 | 2.29 |
| I a | 0.6488 | 0.9001 | 0.6576 | 0.0244 | 0.0254 | 0.0386 | 0.0295 | 2.33 |
| I a | 0.9872 | 0.8899 | 0.3103 | 0.0288 | 0.0310 | 0.0422 | 0.0340 | 2.69 |

| T (K) | Mean U of H | Mean U of Zn | Mean U of I |
| --- | --- | --- | --- |
| 0 | 0.0239 | 0.0030 | 0.0025 |
| 100 | 0.0315 | 0.0104 | 0.0106 |
| 200 | 0.0421 | 0.0199 | 0.0207 |
| 300 | 0.0541 | 0.0297 | 0.0309 |
| 400 | 0.0670 | 0.0394 | 0.0412 |
| 600 | 0.0941 | 0.0590 | 0.0617 |
| 900 | 0.1364 | 0.0884 | 0.0925 |

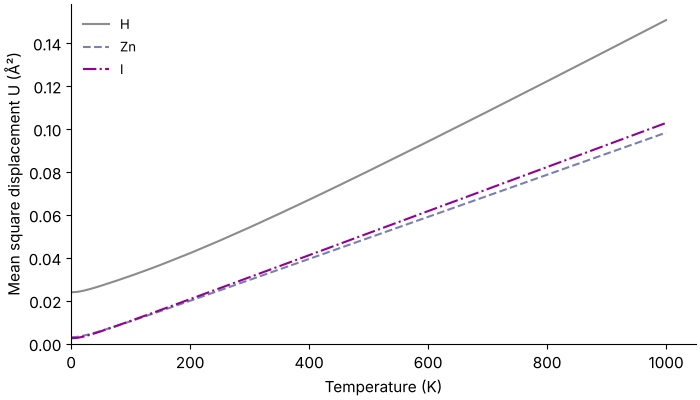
The harmonic mean square displacement along one direction in S11, averaged over directions and over each element's atoms. What remains at 0 K is zero-point motion.

#### The strongest X-ray line, worked through

For 1 0 −5, d = 3.5325 Å, so 2θ = 25.19° and sin θ/λ = 0.1415 per Å. Each element's sum is over its atoms in the calculated cell of 24, and holds their phases and thermal factors.

| Element | f (electrons) | Sum, real part | Imaginary part |
| --- | --- | --- | --- |
| H | 0.74 | 0.092 | −0.100 |
| Zn | 26.43 | 0.760 | 1.982 |
| I | 46.29 | −7.252 | 8.085 |

Adding f times each sum gives |F| = 530.6 electrons. The line's strength is |F|² times the number of equivalent reflections, 2, times the Lorentz and polarisation factor (1 + cos²2θ)/(sin²θ·cos θ) = 39.2. Neutrons have the same form without the factor 1 + cos²2θ.

#### Lines

From 2θ = 3.1° to 70°, 362 distinct reflections reach 1% of the strongest for X-rays or for neutrons. These are the 150 strongest. Reflections that overlap are listed apart.

| h k l | d (Å) | 2θ (°) | Equivalents | X-ray F (electrons) | X-ray strength (strongest = 100) | Neutron F (fm) | Neutron strength (strongest = 100) |
| --- | --- | --- | --- | --- | --- | --- | --- |
| 0 0 1 | 21.9814 | 4.02 | 2 | 38.0 | 21.2 | 8.6 | 67.6 |
| 0 1 0 | 7.0604 | 12.53 | 2 | 86.3 | 11.1 | 10.4 | 10.3 |
| 0 1 −1 | 6.8621 | 12.89 | 2 | 141.1 | 28.1 | 22.4 | 45.0 |
| 0 1 1 | 6.5903 | 13.42 | 2 | 66.3 | 5.7 | 9.2 | 7.0 |
| 0 1 −2 | 6.1370 | 14.42 | 2 | 131.1 | 19.3 | 28.2 | 57.4 |
| 0 1 2 | 5.7613 | 15.37 | 2 | 53.8 | 2.9 | 10.1 | 6.5 |
| 1 −1 0 | 4.9885 | 17.77 | 2 | 88.6 | 5.8 | 14.3 | 9.7 |
| −1 1 1 | 4.9464 | 17.92 | 2 | 85.1 | 5.2 | 14.2 | 9.5 |
| 0 1 3 | 4.9166 | 18.03 | 2 | 49.7 | 1.8 | 12.1 | 6.8 |
| 1 0 1 | 4.7605 | 18.62 | 2 | 83.1 | 4.6 | 15.6 | 10.6 |
| −1 1 2 | 4.6779 | 18.96 | 2 | 89.1 | 5.1 | 15.7 | 10.4 |
| 1 0 −3 | 4.4033 | 20.15 | 2 | 136.2 | 10.5 | 23.9 | 21.4 |
| 1 0 2 | 4.3597 | 20.35 | 2 | 58.9 | 1.9 | 13.5 | 6.7 |
| −1 1 3 | 4.2771 | 20.75 | 2 | 176.5 | 16.6 | 33.7 | 40.0 |
| 1 −1 3 | 3.9854 | 22.29 | 2 | 66.5 | 2.0 | 13.0 | 5.2 |
| 1 0 −4 | 3.9594 | 22.44 | 2 | 230.3 | 24.0 | 38.3 | 44.5 |
| −1 1 4 | 3.8414 | 23.14 | 2 | 251.1 | 26.8 | 40.5 | 46.8 |
| 1 1 −1 | 3.5715 | 24.91 | 2 | 148.3 | 8.0 | 17.8 | 7.9 |
| 1 −1 4 | 3.5617 | 24.98 | 2 | 477.2 | 82.3 | 50.4 | 62.6 |
| 1 1 0 | 3.5467 | 25.09 | 2 | 253.1 | 22.9 | 38.9 | 36.9 |
| 1 0 −5 | 3.5325 | 25.19 | 2 | 530.6 | 100.0 | 64.3 | 100.0 |
| 0 2 0 | 3.5302 | 25.21 | 2 | 122.2 | 5.3 | 12.0 | 3.5 |
| 0 2 −1 | 3.5240 | 25.25 | 2 | 152.2 | 8.2 | 19.0 | 8.7 |
| 1 −2 0 | 3.5199 | 25.28 | 2 | 196.1 | 13.6 | 29.3 | 20.6 |
| 1 0 4 | 3.4921 | 25.49 | 2 | 210.3 | 15.3 | 30.1 | 21.4 |
| −1 2 1 | 3.4859 | 25.53 | 2 | 242.3 | 20.3 | 30.6 | 22.1 |
| 1 −2 1 | 3.4654 | 25.69 | 2 | 178.6 | 10.9 | 23.4 | 12.8 |
| 1 1 1 | 3.4353 | 25.92 | 2 | 502.2 | 84.4 | 56.6 | 73.5 |
| 0 2 −2 | 3.4311 | 25.95 | 2 | 113.0 | 4.3 | 16.8 | 6.5 |
| −1 2 2 | 3.3708 | 26.42 | 2 | 463.6 | 69.0 | 47.4 | 49.6 |
| 1 1 −3 | 3.3594 | 26.51 | 2 | 158.3 | 8.0 | 13.4 | 4.0 |
| 0 1 −6 | 3.3482 | 26.60 | 2 | 168.9 | 9.0 | 19.9 | 8.6 |
| 1 −2 2 | 3.3339 | 26.72 | 2 | 128.8 | 5.2 | 8.8 | 1.7 |
| 0 2 −3 | 3.2702 | 27.25 | 2 | 276.5 | 23.0 | 15.6 | 5.1 |
| −1 2 3 | 3.1965 | 27.89 | 2 | 188.0 | 10.1 | 39.2 | 30.7 |
| 1 −1 5 | 3.1808 | 28.03 | 2 | 326.9 | 30.3 | 47.4 | 44.4 |
| 0 1 6 | 3.1634 | 28.19 | 2 | 453.5 | 57.6 | 43.4 | 36.8 |
| 1 0 −6 | 3.1524 | 28.29 | 2 | 54.8 | 0.8 | 22.3 | 9.7 |
| 1 0 5 | 3.1173 | 28.61 | 2 | 169.2 | 7.8 | 21.4 | 8.7 |
| 0 2 −4 | 3.0685 | 29.08 | 2 | 213.9 | 12.0 | 17.4 | 5.6 |
| −1 2 4 | 2.9898 | 29.86 | 2 | 154.3 | 5.9 | 22.8 | 9.1 |
| 0 1 −7 | 2.9461 | 30.31 | 2 | 198.7 | 9.5 | 19.9 | 6.8 |
| 0 2 4 | 2.8807 | 31.02 | 2 | 196.7 | 8.8 | 29.1 | 13.8 |
| 0 1 7 | 2.7980 | 31.96 | 2 | 41.5 | 0.4 | 18.4 | 5.2 |
| 0 0 8 | 2.7477 | 32.56 | 2 | 38.2 | 0.3 | 27.6 | 11.4 |
| 1 −2 5 | 2.7227 | 32.87 | 2 | 73.9 | 1.1 | 20.1 | 5.9 |
| 1 1 −6 | 2.7219 | 32.88 | 2 | 190.0 | 7.3 | 39.3 | 22.6 |
| −2 1 1 | 2.6892 | 33.29 | 2 | 367.8 | 26.5 | 20.3 | 5.9 |
| 0 2 5 | 2.6638 | 33.62 | 2 | 98.0 | 1.8 | 22.3 | 7.0 |
| 2 0 −2 | 2.5135 | 35.69 | 2 | 123.9 | 2.6 | 36.6 | 16.8 |
| 1 1 −7 | 2.5101 | 35.74 | 2 | 115.8 | 2.3 | 32.3 | 13.1 |
| 1 2 0 | 2.5052 | 35.81 | 2 | 91.9 | 1.4 | 23.5 | 6.9 |
| 0 1 8 | 2.5026 | 35.85 | 2 | 80.6 | 1.1 | 24.9 | 7.7 |
| −2 2 1 | 2.4997 | 35.90 | 2 | 112.9 | 2.1 | 28.3 | 10.0 |
| 2 −2 0 | 2.4942 | 35.98 | 2 | 131.0 | 2.8 | 31.9 | 12.6 |
| −1 1 8 | 2.4878 | 36.07 | 2 | 81.8 | 1.1 | 20.9 | 5.4 |
| 1 −3 1 | 2.4767 | 36.24 | 2 | 112.2 | 2.0 | 21.4 | 5.6 |
| −2 2 2 | 2.4732 | 36.29 | 2 | 86.4 | 1.2 | 20.6 | 5.2 |
| 1 2 2 | 2.3854 | 37.68 | 2 | 139.8 | 2.9 | 25.4 | 7.4 |
| −1 2 7 | 2.3656 | 38.01 | 2 | 77.6 | 0.9 | 23.1 | 6.0 |
| 0 1 −9 | 2.3593 | 38.11 | 2 | 477.0 | 33.1 | 81.6 | 74.3 |
| 2 0 −5 | 2.3058 | 39.03 | 2 | 84.1 | 1.0 | 22.0 | 5.2 |
| 1 2 3 | 2.2932 | 39.25 | 2 | 126.5 | 2.2 | 21.6 | 4.9 |
| 0 3 −3 | 2.2874 | 39.36 | 2 | 120.4 | 2.0 | 24.7 | 6.4 |
| −2 1 6 | 2.2797 | 39.50 | 2 | 72.0 | 0.7 | 21.3 | 4.7 |
| 1 −3 4 | 2.2771 | 39.54 | 2 | 141.4 | 2.7 | 24.4 | 6.2 |
| 0 3 2 | 2.2693 | 39.69 | 2 | 267.5 | 9.5 | 50.7 | 26.7 |
| 0 1 9 | 2.2602 | 39.85 | 2 | 107.8 | 1.5 | 24.4 | 6.1 |
| −2 2 5 | 2.2436 | 40.16 | 2 | 87.1 | 1.0 | 23.0 | 5.3 |
| 0 3 −4 | 2.2198 | 40.61 | 2 | 185.7 | 4.4 | 32.5 | 10.5 |
| 2 0 −6 | 2.2016 | 40.96 | 2 | 97.6 | 1.2 | 23.5 | 5.4 |
| 0 3 3 | 2.1968 | 41.05 | 2 | 500.0 | 30.9 | 68.4 | 45.7 |
| 1 2 4 | 2.1889 | 41.21 | 2 | 128.5 | 2.0 | 25.6 | 6.4 |
| −1 2 8 | 2.1861 | 41.26 | 2 | 108.9 | 1.4 | 24.9 | 6.0 |
| 1 −3 5 | 2.1766 | 41.45 | 2 | 159.6 | 3.1 | 28.1 | 7.6 |
| 2 1 −1 | 2.1561 | 41.87 | 2 | 173.4 | 3.6 | 31.6 | 9.4 |
| 2 1 −2 | 2.1523 | 41.94 | 2 | 201.7 | 4.8 | 37.2 | 13.0 |
| 0 1 −10 | 2.1414 | 42.17 | 2 | 292.8 | 10.0 | 42.4 | 16.8 |
| −2 2 6 | 2.1386 | 42.22 | 2 | 233.5 | 6.3 | 45.9 | 19.5 |
| 2 1 −3 | 2.1283 | 42.44 | 2 | 177.1 | 3.6 | 30.7 | 8.7 |
| 2 −3 0 | 2.1237 | 42.53 | 2 | 176.0 | 3.5 | 32.9 | 9.9 |
| −2 3 1 | 2.1227 | 42.55 | 2 | 209.0 | 5.0 | 39.0 | 13.9 |
| 1 0 −10 | 2.1130 | 42.76 | 2 | 118.7 | 1.6 | 24.6 | 5.5 |
| −2 3 2 | 2.1023 | 42.99 | 2 | 163.2 | 3.0 | 29.2 | 7.7 |
| 2 −2 5 | 2.1021 | 42.99 | 2 | 173.0 | 3.3 | 28.3 | 7.2 |
| 0 2 8 | 2.0989 | 43.06 | 2 | 136.0 | 2.1 | 30.7 | 8.5 |
| 2 0 −7 | 2.0913 | 43.23 | 2 | 171.9 | 3.3 | 29.0 | 7.5 |
| 2 1 −4 | 2.0860 | 43.34 | 2 | 519.0 | 29.5 | 85.3 | 64.5 |
| 1 2 −7 | 2.0748 | 43.59 | 2 | 98.0 | 1.0 | 29.3 | 7.5 |
| 2 0 5 | 2.0689 | 43.72 | 2 | 520.0 | 29.0 | 81.0 | 57.4 |
| 2 −3 2 | 2.0683 | 43.73 | 2 | 417.0 | 18.6 | 67.1 | 39.3 |
| −1 3 6 | 2.0485 | 44.18 | 2 | 151.4 | 2.4 | 27.7 | 6.6 |
| −2 2 7 | 2.0295 | 44.61 | 2 | 510.3 | 26.7 | 77.0 | 50.0 |
| −2 1 8 | 2.0284 | 44.64 | 2 | 90.9 | 0.8 | 23.9 | 4.8 |
| 2 −3 3 | 2.0163 | 44.92 | 2 | 333.1 | 11.2 | 48.3 | 19.5 |
| 2 −2 6 | 1.9927 | 45.48 | 2 | 180.3 | 3.2 | 26.6 | 5.8 |
| 1 2 −8 | 1.9639 | 46.19 | 2 | 419.5 | 16.7 | 62.3 | 30.8 |
| 1 −3 7 | 1.9614 | 46.25 | 2 | 420.2 | 16.7 | 65.8 | 34.3 |
| 0 1 −11 | 1.9587 | 46.32 | 2 | 129.4 | 1.6 | 25.0 | 5.0 |
| 2 0 6 | 1.9576 | 46.34 | 2 | 201.6 | 3.8 | 33.8 | 9.0 |
| 0 2 9 | 1.9463 | 46.63 | 2 | 134.3 | 1.7 | 25.2 | 5.0 |
| −2 3 5 | 1.9458 | 46.64 | 2 | 49.3 | 0.2 | 25.7 | 5.1 |
| 1 0 −11 | 1.9420 | 46.74 | 2 | 141.9 | 1.9 | 31.6 | 7.8 |
| −1 3 7 | 1.9404 | 46.78 | 2 | 323.7 | 9.6 | 56.9 | 25.2 |
| 2 −1 7 | 1.9357 | 46.90 | 2 | 278.2 | 7.1 | 50.4 | 19.7 |
| 1 0 10 | 1.9263 | 47.14 | 2 | 452.7 | 18.5 | 69.7 | 37.2 |
| 2 1 4 | 1.9125 | 47.50 | 2 | 94.0 | 0.8 | 25.4 | 4.9 |
| −1 1 11 | 1.9055 | 47.69 | 2 | 435.1 | 16.7 | 69.3 | 36.1 |
| 1 3 −2 | 1.8978 | 47.89 | 2 | 448.7 | 17.6 | 62.7 | 29.4 |
| 1 −4 1 | 1.8801 | 48.37 | 2 | 356.6 | 10.8 | 43.0 | 13.6 |
| 1 −4 2 | 1.8640 | 48.82 | 2 | 184.5 | 2.8 | 27.4 | 5.4 |
| 1 2 7 | 1.8595 | 48.94 | 2 | 355.0 | 10.5 | 56.1 | 22.7 |
| 1 2 −9 | 1.8557 | 49.05 | 2 | 169.0 | 2.4 | 29.7 | 6.3 |
| 1 −4 3 | 1.8354 | 49.63 | 2 | 126.7 | 1.3 | 29.7 | 6.2 |
| 1 −4 4 | 1.7959 | 50.80 | 2 | 128.8 | 1.3 | 30.0 | 6.1 |
| 0 2 −11 | 1.7932 | 50.88 | 2 | 226.7 | 3.9 | 47.4 | 15.1 |
| 1 3 3 | 1.7880 | 51.04 | 2 | 121.6 | 1.1 | 27.6 | 5.1 |
| −3 2 3 | 1.7573 | 52.00 | 2 | 111.5 | 0.9 | 27.2 | 4.8 |
| 1 2 8 | 1.7560 | 52.04 | 2 | 179.3 | 2.3 | 27.4 | 4.9 |
| 0 4 1 | 1.7498 | 52.24 | 2 | 163.7 | 1.9 | 41.2 | 11.0 |
| 3 −1 1 | 1.7484 | 52.28 | 2 | 142.5 | 1.5 | 36.3 | 8.5 |
| −3 1 4 | 1.7448 | 52.40 | 2 | 127.2 | 1.2 | 27.9 | 5.0 |
| 0 4 −3 | 1.7438 | 52.43 | 2 | 144.9 | 1.5 | 30.3 | 5.9 |
| 1 3 4 | 1.7349 | 52.72 | 2 | 125.8 | 1.1 | 29.2 | 5.4 |
| 2 2 2 | 1.7176 | 53.29 | 2 | 312.4 | 6.7 | 31.2 | 6.1 |
| 3 −2 3 | 1.6805 | 54.56 | 2 | 404.0 | 10.6 | 66.1 | 26.3 |
| −3 1 6 | 1.6713 | 54.89 | 2 | 308.1 | 6.1 | 45.7 | 12.5 |
| −3 3 2 | 1.6629 | 55.19 | 2 | 231.2 | 3.4 | 39.2 | 9.1 |
| 3 0 1 | 1.6509 | 55.63 | 2 | 286.3 | 5.1 | 57.1 | 19.0 |
| −3 3 3 | 1.6488 | 55.70 | 2 | 269.1 | 4.5 | 30.5 | 5.4 |
| 0 4 −6 | 1.6351 | 56.21 | 2 | 363.7 | 8.0 | 65.9 | 25.0 |
| 0 1 13 | 1.6191 | 56.82 | 2 | 98.7 | 0.6 | 30.6 | 5.3 |
| −1 4 7 | 1.5959 | 57.72 | 2 | 162.5 | 1.5 | 37.7 | 7.8 |
| 0 4 −7 | 1.5864 | 58.10 | 2 | 255.5 | 3.7 | 43.5 | 10.3 |
| 0 2 12 | 1.5817 | 58.29 | 2 | 417.5 | 9.7 | 79.7 | 34.5 |
| 3 −3 4 | 1.5591 | 59.22 | 2 | 111.2 | 0.7 | 30.2 | 4.8 |
| 0 1 14 | 1.5106 | 61.32 | 2 | 176.4 | 1.6 | 32.6 | 5.4 |
| 1 1 −14 | 1.5063 | 61.51 | 2 | 321.4 | 5.1 | 51.4 | 13.2 |
| 1 4 3 | 1.4501 | 64.17 | 2 | 175.0 | 1.4 | 39.7 | 7.4 |
| 1 −2 14 | 1.4239 | 65.50 | 2 | 233.3 | 2.3 | 51.2 | 12.0 |
| −1 5 5 | 1.4062 | 66.43 | 2 | 370.0 | 5.7 | 63.4 | 18.0 |
| 2 −5 5 | 1.3918 | 67.21 | 2 | 223.1 | 2.0 | 34.9 | 5.4 |
| 3 1 −9 | 1.3670 | 68.60 | 2 | 299.0 | 3.5 | 50.9 | 11.1 |
| 3 −4 6 | 1.3644 | 68.74 | 2 | 221.9 | 1.9 | 35.4 | 5.4 |
| 3 −1 9 | 1.3606 | 68.96 | 2 | 263.0 | 2.7 | 38.5 | 6.3 |
| 2 2 9 | 1.3574 | 69.15 | 2 | 138.4 | 0.7 | 35.7 | 5.4 |
| 3 2 −3 | 1.3497 | 69.60 | 2 | 335.6 | 4.3 | 56.4 | 13.4 |
| −2 1 15 | 1.3476 | 69.72 | 2 | 190.9 | 1.4 | 36.0 | 5.4 |
| −4 2 2 | 1.3446 | 69.90 | 2 | 356.5 | 4.8 | 63.3 | 16.8 |
| −4 2 1 | 1.3432 | 69.98 | 2 | 161.2 | 1.0 | 34.1 | 4.9 |

### Limits

As a test, six supercells were drawn from the harmonic phonons' own distribution of displacements, with zero-point motion. This is the rms force that the harmonic constants miss in them, as a share of the whole, at the first of 100, 300 and 600 K where it passes 40%. A large share need not shift an element's mean frequency much.

| T (K) | All atoms of S11 | H | Zn | I |
| --- | --- | --- | --- | --- |
| 600 | 43% | 44% | 47% | 39% |

Texture, absorption, anomalous scattering and diffuse scattering are left out. With the force constants interpolated between the supercell's own wave vectors, S11 has imaginary modes down to 0.13i THz, which are left out of any sum that meets them. At q = (−1/37, −5/37, 5/37) in the conventional cell's reciprocal axes, interpolation gives 0.13i THz, and a supercell that holds that wave vector gives 0.16 THz. So that mode is an artefact of the interpolation. In S11 43% of the rms force at 600 K isn't harmonic, so its values at that temperature and above are rough. No separate long-range electric term is added to the phonons, so the splitting of longitudinal from transverse optical modes is missing at Γ and rough near it. Ordinary hydrogen gives neutrons a large incoherent background, and the deuteride's strengths would differ.

## Local structure and the atoms' vibrations of polymorph S11

The phonons here are calculated in the learned interatomic potential that was used for the structure search.

Total scattering and X-ray absorption fine structure see distances between atoms, blurred by vibration. Neighbours tend to move together, so the blur is less than their separate motions would give. For two atoms joined by the unit vector d, the mean square relative displacement is σ² = d·U₁·d + d·U₂·d − 2⟨(d·u₁)(d·u₂)⟩, where U is an atom's own mean square displacement and the last term is summed over all the phonons with their phases.

### Polymorph S11

The phonons are the learned potential's, from a supercell of 240 atoms and a mesh of 16×12×4 wave vectors. Distances are those of its static structure, with no thermal expansion.

#### Near contacts

Each row is a set of contacts that symmetry makes equal, in the first shell of its two elements. Two elements are listed if their shortest distance is within 1.25 times the larger of their nearest-neighbour distances. A shell ends at the widest gap in their distances that begins within 1.35 times the shortest. σ² is in Å². The last column is the share of the two atoms' separate motion at 300 K that their moving together removes.

| Pair | Length (Å) | In the primitive cell | σ² at 20 K | σ² at 100 K | σ² at 200 K | σ² at 300 K | σ² at 450 K | σ² at 600 K | Correlation |
| --- | --- | --- | --- | --- | --- | --- | --- | --- | --- |
| Zn–H | 1.657 | 1 | 0.0112 | 0.0113 | 0.0115 | 0.0117 | 0.0124 | 0.0133 | 82% |
| Zn–H | 1.659 | 1 | 0.0113 | 0.0114 | 0.0116 | 0.0118 | 0.0124 | 0.0133 | 82% |
| Zn–H | 1.659 | 1 | 0.0112 | 0.0113 | 0.0115 | 0.0118 | 0.0124 | 0.0133 | 82% |
| Zn–H | 1.660 | 1 | 0.0112 | 0.0113 | 0.0115 | 0.0118 | 0.0124 | 0.0134 | 82% |
| Zn–I | 2.608 | 1 | 0.0022 | 0.0027 | 0.0041 | 0.0058 | 0.0085 | 0.0112 | 90% |
| Zn–I | 2.608 | 1 | 0.0022 | 0.0027 | 0.0041 | 0.0058 | 0.0084 | 0.0111 | 89% |
| Zn–I | 2.609 | 1 | 0.0022 | 0.0027 | 0.0042 | 0.0059 | 0.0086 | 0.0113 | 89% |
| Zn–I | 2.611 | 1 | 0.0022 | 0.0027 | 0.0042 | 0.0059 | 0.0085 | 0.0113 | 90% |
| Zn–I | 2.611 | 1 | 0.0022 | 0.0027 | 0.0042 | 0.0059 | 0.0086 | 0.0113 | 90% |
| Zn–I | 2.615 | 1 | 0.0023 | 0.0028 | 0.0043 | 0.0060 | 0.0088 | 0.0116 | 89% |
| Zn–I | 2.615 | 1 | 0.0023 | 0.0027 | 0.0042 | 0.0060 | 0.0087 | 0.0115 | 88% |
| Zn–I | 2.615 | 1 | 0.0023 | 0.0027 | 0.0042 | 0.0060 | 0.0087 | 0.0115 | 89% |
| Zn–I | 2.616 | 1 | 0.0023 | 0.0027 | 0.0043 | 0.0060 | 0.0088 | 0.0116 | 88% |
| Zn–I | 2.616 | 1 | 0.0023 | 0.0028 | 0.0043 | 0.0060 | 0.0088 | 0.0116 | 89% |
| Zn–I | 2.618 | 1 | 0.0023 | 0.0028 | 0.0043 | 0.0061 | 0.0089 | 0.0117 | 88% |
| Zn–I | 2.619 | 1 | 0.0023 | 0.0028 | 0.0043 | 0.0061 | 0.0089 | 0.0118 | 89% |
| Zn–I | 2.619 | 1 | 0.0023 | 0.0028 | 0.0043 | 0.0061 | 0.0090 | 0.0118 | 90% |
| Zn–I | 2.620 | 1 | 0.0023 | 0.0028 | 0.0043 | 0.0061 | 0.0090 | 0.0118 | 89% |
| Zn–I | 2.621 | 1 | 0.0023 | 0.0028 | 0.0044 | 0.0062 | 0.0090 | 0.0119 | 90% |
| Zn–I | 2.625 | 1 | 0.0023 | 0.0028 | 0.0045 | 0.0063 | 0.0092 | 0.0121 | 89% |
| Zn–I | 2.628 | 1 | 0.0023 | 0.0029 | 0.0045 | 0.0064 | 0.0093 | 0.0123 | 88% |
| Zn–I | 2.629 | 1 | 0.0023 | 0.0029 | 0.0046 | 0.0065 | 0.0094 | 0.0124 | 88% |
| Zn–I | 2.632 | 1 | 0.0024 | 0.0029 | 0.0046 | 0.0065 | 0.0095 | 0.0126 | 90% |
| Zn–I | 2.632 | 1 | 0.0024 | 0.0029 | 0.0046 | 0.0065 | 0.0095 | 0.0126 | 88% |
| Zn–I | 2.633 | 1 | 0.0024 | 0.0029 | 0.0046 | 0.0066 | 0.0096 | 0.0127 | 90% |
| Zn–I | 2.633 | 1 | 0.0024 | 0.0030 | 0.0047 | 0.0067 | 0.0098 | 0.0130 | 88% |
| Zn–I | 2.634 | 1 | 0.0024 | 0.0030 | 0.0047 | 0.0067 | 0.0099 | 0.0130 | 88% |
| Zn–I | 2.634 | 1 | 0.0024 | 0.0029 | 0.0046 | 0.0066 | 0.0096 | 0.0127 | 89% |
| Zn–I | 2.635 | 1 | 0.0024 | 0.0030 | 0.0047 | 0.0066 | 0.0097 | 0.0128 | 88% |
| Zn–I | 2.636 | 1 | 0.0024 | 0.0030 | 0.0047 | 0.0067 | 0.0097 | 0.0129 | 88% |
| Zn–I | 2.637 | 1 | 0.0024 | 0.0030 | 0.0047 | 0.0067 | 0.0097 | 0.0129 | 88% |
| Zn–I | 2.637 | 1 | 0.0024 | 0.0030 | 0.0047 | 0.0067 | 0.0098 | 0.0129 | 88% |

Where a shell is narrow, a measurement sees its thermal σ² and the static variance of its lengths added together. By kind, and split at any gap of over 0.2 Å, these are:

| Pair | Contacts in the primitive cell | Mean length (Å) | Static variance (Å²) | Thermal σ² at 20 K (Å²) | At 300 K | Range of lengths (Å) | Range of σ² at 300 K |
| --- | --- | --- | --- | --- | --- | --- | --- |
| Zn–H | 4 | 1.659 | 0.0000 | 0.0112 | 0.0118 | 1.657 to 1.660 | 0.0117 to 0.0118 |
| Zn–I | 28 | 2.623 | 0.0001 | 0.0023 | 0.0063 | 2.608 to 2.637 | 0.0058 to 0.0067 |

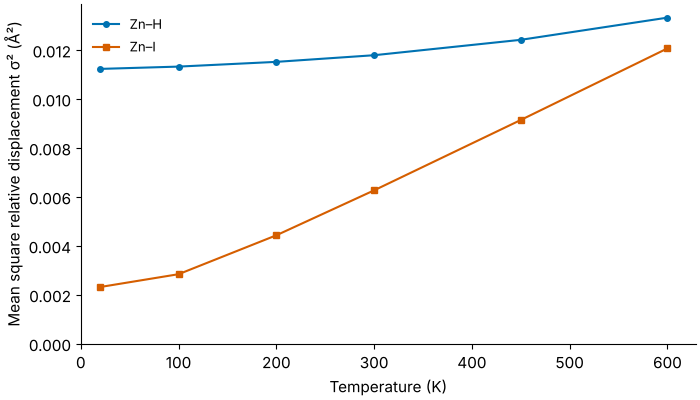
The mean σ² of each kind of near contact in S11. A stiff bond has a small value that rises slowly.

#### Pair distribution

Every pair within 13.5 Å adds a Gaussian of variance σ² at its distance. With ρᵢⱼ(r) the pairs of two elements per Å and per atom, each counted from both of its atoms, ρ the atoms per Å³ and w an element's weight, G(r) = Σ wᵢ·wⱼ·ρᵢⱼ(r)/(⟨w⟩²·r) − 4πr·ρ. Here ρ = 1/33.652. For X-rays w is taken as the atomic number, and for neutrons it is the natural element's scattering length in pymatgen's table. That length is negative for H, whose pairs with the other elements give negative peaks. At 300 K, in 1/Å²:

| r (Å) | X-rays | neutrons |
| --- | --- | --- |
| 1.20 | −0.45 | −0.45 |
| 1.30 | −0.49 | −0.49 |
| 1.40 | −0.52 | −0.57 |
| 1.50 | −0.56 | −0.83 |
| 1.60 | −0.59 | −1.24 |
| 1.70 | −0.62 | −1.29 |
| 1.80 | −0.67 | −0.96 |
| 1.90 | −0.71 | −0.76 |
| 2.00 | −0.75 | −0.75 |
| 2.10 | −0.78 | −0.78 |
| 2.20 | −0.82 | −0.82 |
| 2.30 | −0.86 | −0.86 |
| 2.40 | −0.81 | −0.77 |
| 2.50 | 0.41 | 1.03 |
| 2.60 | 3.11 | 4.99 |
| 2.70 | 1.54 | 2.72 |
| 2.80 | −0.69 | −0.52 |
| 2.90 | −1.03 | −0.95 |
| 3.00 | −1.03 | −0.89 |
| 3.10 | −1.06 | −0.93 |
| 3.20 | −1.11 | −1.10 |
| 3.30 | −1.14 | −1.27 |
| 3.40 | −1.16 | −1.47 |
| 3.50 | −1.20 | −1.69 |
| 3.60 | −1.17 | −1.73 |
| 3.70 | −0.97 | −1.43 |
| 3.80 | −0.46 | −0.77 |
| 3.90 | 0.51 | 0.24 |
| 4.00 | 1.79 | 1.42 |
| 4.10 | 2.76 | 2.21 |
| 4.20 | 3.02 | 2.33 |
| 4.30 | 2.67 | 1.97 |
| 4.40 | 1.99 | 1.45 |
| 4.50 | 1.22 | 0.92 |
| 4.60 | 0.50 | 0.41 |
| 4.70 | −0.07 | 0.02 |
| 4.80 | −0.36 | −0.12 |
| 4.90 | −0.34 | 0.05 |
| 5.00 | −0.13 | 0.42 |
| 5.10 | 0.08 | 0.73 |
| 5.20 | 0.10 | 0.75 |
| 5.30 | −0.11 | 0.40 |
| 5.40 | −0.51 | −0.19 |
| 5.50 | −0.95 | −0.82 |
| 5.60 | −1.34 | −1.33 |
| 5.70 | −1.60 | −1.63 |
| 5.80 | −1.70 | −1.71 |
| 5.90 | −1.60 | −1.55 |
| 6.00 | −1.30 | −1.17 |
| 6.10 | −0.82 | −0.61 |
| 6.20 | −0.25 | 0.00 |
| 6.30 | 0.23 | 0.45 |
| 6.40 | 0.42 | 0.53 |
| 6.50 | 0.33 | 0.25 |
| 6.60 | 0.17 | −0.08 |
| 6.70 | 0.13 | −0.19 |
| 6.80 | 0.25 | −0.05 |
| 6.90 | 0.40 | 0.21 |
| 7.00 | 0.49 | 0.43 |
| 7.10 | 0.52 | 0.54 |
| 7.20 | 0.59 | 0.62 |
| 7.30 | 0.73 | 0.71 |
| 7.40 | 0.84 | 0.74 |
| 7.50 | 0.76 | 0.60 |
| 7.60 | 0.41 | 0.24 |
| 7.70 | −0.06 | −0.22 |
| 7.80 | −0.43 | −0.54 |
| 7.90 | −0.50 | −0.53 |
| 8.00 | −0.21 | −0.15 |

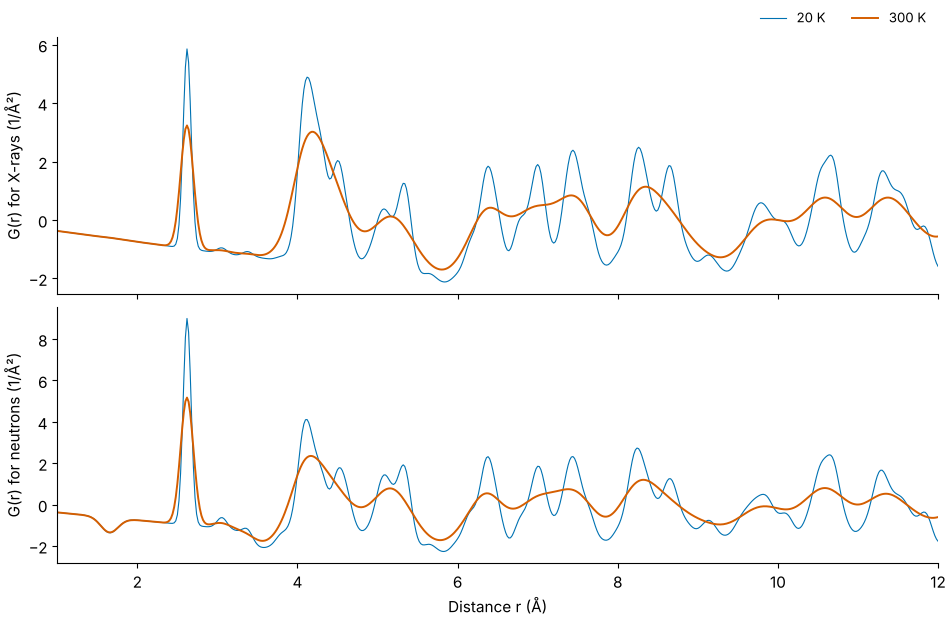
The reduced pair distribution function of S11 at 20 and 300 K, weighted for X-rays and for neutrons. The peaks' widths come from harmonic vibration alone, with no instrument's blur.

#### Kinetic energies and isotopes

An atom's kinetic energy K is half of its share of every mode's energy, and its mean force constant is its mass times its mean square angular frequency. K exceeds the classical 3kT/2 by an amount that, when hot, goes as the force constant over the mass, so among one element's sites the stiffest draws the heavy isotopes most. Modes too soft to count elsewhere are given their classical energy here. For a nominal isotope one unit heavier than the element's mean mass m, whether or not it has one, ln β = (K/kT − 3/2)/(m + 1), to first order in the mass. For the first site below at 300 K that is (100.425/25.852 − 1.5)/(1.01 + 1) = 1187.55×10⁻³. Between two phases at equilibrium the difference of their 1000 ln β is the vibrational part of the fractionation, per thousand. In the heaviest elements the nucleus's size matters more.

| Element | Atoms | Nearest neighbour (Å) | K at 20 K (meV) | K at 300 K | K at 600 K | Force constant (N/m) | 1000 ln β at 300 K | At 600 K |
| --- | --- | --- | --- | --- | --- | --- | --- | --- |
| H | 1 | 1.657 | 95.827 | 100.425 | 119.425 | 81 | 1187.55 | 403.28 |
| H | 1 | 1.659 | 95.899 | 100.437 | 119.379 | 81 | 1187.79 | 402.84 |
| Zn | 1 | 1.659 | 12.750 | 40.606 | 78.523 | 104 | 1.07 | 0.28 |
| Zn | 1 | 1.657 | 12.533 | 40.557 | 78.498 | 101 | 1.04 | 0.27 |
| Zn | 1 | 2.615 | 13.249 | 40.534 | 78.443 | 92 | 1.02 | 0.26 |
| Zn | 1 | 2.611 | 13.081 | 40.496 | 78.423 | 90 | 1.00 | 0.25 |
| Zn | 1 | 1.659 | 12.519 | 40.552 | 78.495 | 101 | 1.03 | 0.27 |
| Zn | 1 | 2.615 | 13.156 | 40.508 | 78.429 | 91 | 1.01 | 0.25 |
| Zn | 1 | 1.660 | 12.787 | 40.616 | 78.528 | 104 | 1.07 | 0.28 |
| Zn | 1 | 2.608 | 13.164 | 40.520 | 78.435 | 91 | 1.02 | 0.26 |
| I | 1 | 2.611 | 8.021 | 39.493 | 77.916 | 73 | 0.22 | 0.05 |
| I | 1 | 2.621 | 7.489 | 39.426 | 77.883 | 66 | 0.20 | 0.05 |
| I | 1 | 2.625 | 7.838 | 39.452 | 77.895 | 68 | 0.20 | 0.05 |
| I | 1 | 2.634 | 7.583 | 39.439 | 77.889 | 67 | 0.20 | 0.05 |
| I | 1 | 2.615 | 8.073 | 39.496 | 77.918 | 73 | 0.22 | 0.05 |
| I | 1 | 2.609 | 8.003 | 39.497 | 77.918 | 73 | 0.22 | 0.05 |
| I | 1 | 2.633 | 7.598 | 39.442 | 77.891 | 68 | 0.20 | 0.05 |
| I | 1 | 2.616 | 8.031 | 39.491 | 77.915 | 72 | 0.22 | 0.05 |
| I | 1 | 2.620 | 7.793 | 39.450 | 77.895 | 68 | 0.20 | 0.05 |
| I | 1 | 2.628 | 7.943 | 39.475 | 77.907 | 71 | 0.21 | 0.05 |
| I | 1 | 2.608 | 7.942 | 39.498 | 77.919 | 73 | 0.22 | 0.05 |
| I | 1 | 2.629 | 7.911 | 39.468 | 77.903 | 70 | 0.21 | 0.05 |
| I | 1 | 2.608 | 8.000 | 39.494 | 77.916 | 73 | 0.22 | 0.05 |
| I | 1 | 2.619 | 7.476 | 39.427 | 77.883 | 66 | 0.20 | 0.05 |

### Limits

As a test, six supercells were drawn from the harmonic phonons' own distribution of displacements, with zero-point motion. This is the rms force that the harmonic constants miss in them, as a share of the whole, at the first of 100, 300 and 600 K where it passes 40%. A large share need not shift an element's mean frequency much.

| T (K) | All atoms of S11 | H | Zn | I |
| --- | --- | --- | --- | --- |
| 600 | 43% | 44% | 47% | 39% |

The motion is harmonic, so the peaks are symmetric. These values have no error bar of their own. With the force constants interpolated between the supercell's own wave vectors, S11 has imaginary modes down to 0.13i THz, which are left out of any sum that meets them. At q = (−1/37, −5/37, 5/37) in the conventional cell's reciprocal axes, interpolation gives 0.13i THz, and a supercell that holds that wave vector gives 0.16 THz. So that mode is an artefact of the interpolation. In S11 43% of the rms force at 600 K isn't harmonic, so its values at that temperature and above are rough. No separate long-range electric term is added to the phonons, so the splitting of longitudinal from transverse optical modes is missing at Γ and rough near it. Hydrogen's ln β is rough, since it is first order in a mass that doubles.

## Optical properties of Zn4HI7 in polymorph S11

It is one ordered structure, in space group P1.

#### Set-up

The cell has 24 atoms, and these vectors in Å, which fix the axes x, y and z and all fractional coordinates: a₁ = (5.3244, 0.0031, -0.0015); a₂ = (-2.5693, 7.0062, 0.0002); a₃ = (-2.3405, -1.5600, 21.9189). The ground state is that of r²SCAN+rVV10 in VASP, at 600 eV on a 5×4×1 mesh, with 196 valence electrons.

```
       N       E                     dE             d eps       ncg     rms          rms(c)
DAV:   1    -0.429247453987E+03   -0.42925E+03   -0.52285E+00  3920   0.169E+01    0.451E+00
DAV:   2    -0.429161475711E+03    0.85978E-01   -0.74330E-01  4210   0.176E+01    0.279E+00
DAV:   3    -0.429169129051E+03   -0.76533E-02   -0.20070E-01  4080   0.148E+01    0.914E-01
DAV:   4    -0.429165322163E+03    0.38069E-02   -0.45660E-02  3960   0.942E+00    0.191E-01
DAV:   5    -0.429167037145E+03   -0.17150E-02   -0.19119E-02  3870   0.162E+00    0.240E-01
DAV:   6    -0.429167020405E+03    0.16739E-04   -0.82526E-04  4450   0.718E-01    0.244E-01
DAV:   7    -0.429167057387E+03   -0.36982E-04   -0.34806E-04  3260   0.246E-01    0.256E-01
DAV:   8    -0.429167404845E+03   -0.34746E-03   -0.12884E-03  3630   0.203E+00    0.136E-01
DAV:   9    -0.429167078316E+03    0.32653E-03   -0.99605E-04  3890   0.195E+00    0.955E-02
DAV:  10    -0.429167058711E+03    0.19605E-04   -0.37064E-04  4120   0.475E-01    0.892E-02
DAV:  11    -0.429167037433E+03    0.21278E-04   -0.49038E-05  2910   0.252E-01    0.674E-02
DAV:  12    -0.429167005654E+03    0.31779E-04   -0.29684E-05  2910   0.353E-01    0.473E-02
DAV:  13    -0.429166976664E+03    0.28990E-04   -0.17981E-04  3610   0.668E-01    0.134E-02
DAV:  14    -0.429166988960E+03   -0.12295E-04   -0.12684E-04  2990   0.169E-01    0.104E-02
DAV:  15    -0.429166989965E+03   -0.10054E-05   -0.65091E-06  1650   0.301E-02
   1 F= -.42916699E+03 E0= -.42916699E+03  d E =-.277465E-18
```

Its density was then held while many empty bands were found on other meshes. ε₂ is the sum of the squared dipoles of all the vertical transitions at each energy, integrated by tetrahedra, and ε₁ follows from it by the Kramers–Kronig relation. This treats electrons and holes as independent, so it has no excitons, no local fields and no transitions that need a phonon. These are the optical run's main settings.

```
ENCUT = 600
NBANDS = 331
ISMEAR = -5
SIGMA = 0.03
METAGGA = R2SCAN
LUSE_VDW = True
BPARAM = 11.95
CPARAM = 0.0093
ICHARG = 11
LOPTICS = True
OMEGAMAX = 120
NEDOS = 12001
CSHIFT = 1e-06
```

#### Convergence

On the 4×3×2 mesh VASP's real part begins with the static tensor:

```
  frequency dependent      REAL DIELECTRIC FUNCTION (independent particle, no local field effects) density-density
     E(ev)        X           Y           Z          XY          YZ          ZX
    0.000000    4.298270    4.491540    4.584408    0.005478    0.025198    0.079551
```

On the 6×4×2 mesh VASP's real part begins with the static tensor:

```
  frequency dependent      REAL DIELECTRIC FUNCTION (independent particle, no local field effects) density-density
     E(ev)        X           Y           Z          XY          YZ          ZX
    0.000000    4.299093    4.483509    4.584251    0.008759    0.024632    0.079746
```

| Mesh | Distinct points | Bands | Complete to (eV) | Least direct gap (eV) | ε₁(0) along x | Along y | Along z | Mean |
| --- | --- | --- | --- | --- | --- | --- | --- | --- |
| 4×3×2 | 14 | 360 | 25.59 | 3.368 | 4.298 | 4.492 | 4.584 | 4.458 |
| 6×4×2 | 28 | 360 | 25.59 | 3.368 | 4.299 | 4.484 | 4.584 | 4.456 |

A run is complete up to its top band's lowest level, measured from the valence top. VASP rounds the number of bands up to suit its processors, so two meshes can have unlike numbers. The finer mesh is the one used from here on. As a check, the static limit was also summed directly from the dipoles at the mesh's points, as ε = 1 + (8π e²/V) Σ w r²/ΔE, where r² is the squared dipole as a mean over x, y and z, with e² = 14.400 eV Å, V = 817.80 Å³ and w each point's weight with its spins. That gives 4.459, against 4.456 from VASP. Up to 23 eV, where both runs are complete, this sum is 4.445 on the coarser mesh and 4.441 on the finer. The table shows how this sum and the oscillator strengths build up with the transitions' energy.

| Up to (eV) | ε₁(0) so far | Electrons' worth of strength |
| --- | --- | --- |
| 4 | 1.080 | 0.68 |
| 5 | 1.582 | 6.88 |
| 6 | 2.173 | 17.43 |
| 7 | 2.825 | 33.89 |
| 8 | 3.402 | 52.99 |
| 9 | 3.779 | 69.00 |
| 10 | 3.984 | 79.88 |
| 11 | 4.125 | 89.05 |
| 12 | 4.216 | 96.19 |
| 14 | 4.319 | 106.30 |
| 16 | 4.372 | 113.35 |
| 18 | 4.404 | 118.82 |
| 20 | 4.424 | 123.05 |
| 22 | 4.437 | 126.39 |
| 24 | 4.445 | 129.01 |
| 26 | 4.451 | 131.20 |
| 28 | 4.455 | 132.72 |
| 30 | 4.457 | 133.72 |
| all | 4.459 | 134.78 |

A complete set of bands would give about the cell's 196 electrons, so 61 are missing, all in transitions above 25.59 eV. One electron's strength at the energy ΔE adds (4π e² ħ²/mV)/ΔE² = 1.69 eV²/ΔE² to the static permittivity. So the permittivity here is too low, by at most 61 × 1.69/25.59² = 0.16, and by less as far as those transitions lie higher.

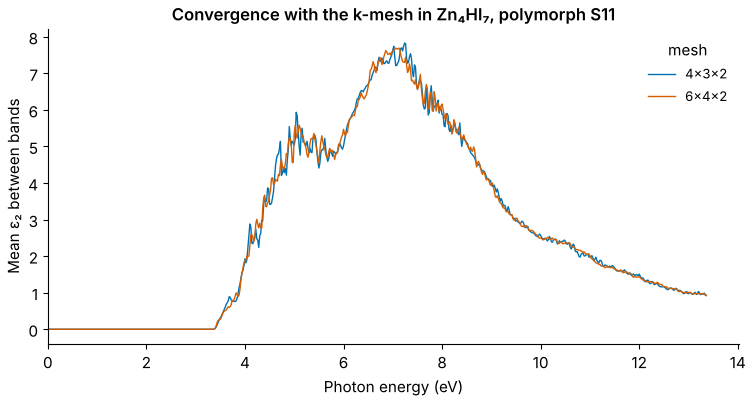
The mean ε₂ of transitions between bands on each k-mesh, as calculated, with no shift and no further smoothing.

#### The gap

The band edges were sought on the finer mesh and in a further run at the held density, at Γ and at the band edges' own points. These are VASP's levels in eV round the gap, where the edges and the least direct gap lie.

```
 k-point     1 :       0.0000    0.0000    0.5000
  band No.  band energies     occupation
     97       1.2751      2.00000
     98       1.3717      2.00000
     99       4.7399      0.00000
    100       5.1494      0.00000
 k-point     2 :       0.0000   -0.5000    0.0000
  band No.  band energies     occupation
     97       0.9963      2.00000
     98       1.0847      2.00000
     99       4.7265      0.00000
    100       4.8559      0.00000
```

So r²SCAN+rVV10 has the valence top at (0, 0, 0.5) and the conduction bottom at (0, -0.5, 0), and its gap is 4.7265 − 1.3717 = 3.355 eV. The least direct gap is 3.368 eV, at (0, 0, 0.5).

A semilocal functional tends to make gaps too narrow, so the levels were calculated again in the hybrid HSE06. A gap needs fewer k-points than a spectrum does. It was run at 500 eV on a 3×2×1 mesh, with the band edges' own points added at no weight where the mesh lacks them. r²SCAN was run first with the same settings and no rVV10, to give the starting orbitals and a gap to compare with.

```
 k-point     5 :       0.0000    0.0000    0.5000
  band No.  band energies     occupation
     97       1.2780      2.00000
     98       1.3747      2.00000
     99       4.7728      0.00000
    100       5.1703      0.00000
 k-point     3 :       0.0000    0.5000    0.0000
  band No.  band energies     occupation
     97       1.0013      2.00000
     98       1.0899      2.00000
     99       4.7610      0.00000
    100       4.8794      0.00000
```

Its gap is 4.7610 − 1.3747 = 3.386 eV, and its least direct gap among these few points 3.398 eV. The hybrid then took these settings and cycles.

```
ENCUT = 500
NBANDS = 120
GGA = PE
LHFCALC = True
HFSCREEN = 0.20787
PRECFOCK = Fast
```

```
       N       E                     dE             d eps       ncg     rms          rms(c)
DAV:   1    -0.608909135764E+02   -0.60891E+02   -0.29101E+00  2100   0.341E+01    0.111E+00
DAV:   2    -0.609660257148E+02   -0.75112E-01   -0.79551E-01  1980   0.454E+00    0.948E-01
DAV:   3    -0.609598454100E+02    0.61803E-02   -0.54993E-02  2220   0.245E+00    0.644E-01
DAV:   4    -0.609575349960E+02    0.23104E-02   -0.95828E-03  1620   0.118E+00    0.442E-01
DAV:   5    -0.609568669431E+02    0.66805E-03   -0.33628E-03  1212   0.389E-01    0.310E-01
DAV:   6    -0.609566103234E+02    0.25662E-03   -0.76564E-04   840   0.143E-01    0.227E-01
DAV:   7    -0.609564901324E+02    0.12019E-03   -0.41939E-04   780   0.185E-01
   1 F= -.60956490E+02 E0= -.60956490E+02  d E =-.115554E-19
```

These are its levels at every point that was run.

```
 k-point     1 :       0.0000    0.0000    0.0000
  band No.  band energies     occupation
     97       0.9049      2.00000
     98       0.9867      2.00000
     99       5.0391      0.00000
    100       5.3189      0.00000
 k-point     2 :       0.3333    0.0000    0.0000
  band No.  band energies     occupation
     97       0.7971      2.00000
     98       0.8477      2.00000
     99       5.2763      0.00000
    100       5.5034      0.00000
 k-point     3 :       0.0000    0.5000    0.0000
  band No.  band energies     occupation
     97       0.5967      2.00000
     98       0.6944      2.00000
     99       5.0492      0.00000
    100       5.1871      0.00000
 k-point     4 :       0.3333    0.5000    0.0000
  band No.  band energies     occupation
     97       0.7878      2.00000
     98       0.9158      2.00000
     99       5.2322      0.00000
    100       5.4359      0.00000
 k-point     5 :       0.0000    0.0000    0.5000
  band No.  band energies     occupation
     97       0.9066      2.00000
     98       0.9878      2.00000
     99       4.9809      0.00000
    100       5.4650      0.00000
```

The valence top lies at (0, 0, 0.5) and the conduction bottom at (0, 0, 0.5), so the gap is 4.9809 − 0.9878 = 3.993 eV. Among these points the least direct gap is 3.993 eV, at (0, 0, 0.5). At the same settings the hybrid thus changes the gap by +0.607 eV. Those settings, with no rVV10, a lower cutoff and fewer points, take the gap from r²SCAN+rVV10's 3.355 to 3.386 eV, which no error bar here covers. Against the gap of the spectrum's own bands, HSE06's lies 3.9931 − 3.3548 = 0.6383 eV higher. Moving all their empty levels up by that puts their least direct gap at 3.368 + 0.638 = 4.01 eV.

For an error bar both were run again on a 2×2×1 mesh. First r²SCAN, then HSE06:

```
 k-point     5 :       0.0000    0.0000    0.5000
  band No.  band energies     occupation
     97       1.2794      2.00000
     98       1.3767      2.00000
     99       4.7732      0.00000
    100       5.1700      0.00000
 k-point     3 :       0.0000    0.5000    0.0000
  band No.  band energies     occupation
     97       1.0023      2.00000
     98       1.0910      2.00000
     99       4.7620      0.00000
    100       4.8778      0.00000
```

```
 k-point     1 :       0.0000    0.0000    0.0000
  band No.  band energies     occupation
     97       0.9046      2.00000
     98       0.9841      2.00000
     99       5.0420      0.00000
    100       5.3195      0.00000
 k-point     5 :       0.0000    0.0000    0.5000
  band No.  band energies     occupation
     97       0.9051      2.00000
     98       0.9841      2.00000
     99       4.9834      0.00000
    100       5.4664      0.00000
```

Here the gaps are 4.7620 − 1.3767 = 3.385 eV and 4.9834 − 0.9841 = 3.999 eV, so the hybrid's change is +0.614 eV. HSE06's gaps on the two meshes differ by |3.9931 − 3.9993| = 0.0062 eV.

Heavy atoms' orbitals make up part of the band edges, so r²SCAN was also run with spinors and spin–orbit coupling, self-consistently on a 3×2×1 mesh with the band edges' own points added. Without the coupling it gave edges that are already printed above. These are the edges with it, where each level holds one electron.

```
 k-point     7 :       0.0000    0.0000    0.5000
  band No.  band energies     occupation
    193       1.4807      1.00000
    194       1.4807      1.00000
    195       1.6531      1.00000
    196       1.6531      1.00000
    197       4.7766      0.00000
    198       4.7766      0.00000
    199       5.1742      0.00000
    200       5.1742      0.00000
 k-point     4 :       0.0000    0.5000    0.0000
  band No.  band energies     occupation
    193       1.1656      1.00000
    194       1.1656      1.00000
    195       1.3121      1.00000
    196       1.3121      1.00000
    197       4.7645      0.00000
    198       4.7645      0.00000
    199       4.8823      0.00000
    200       4.8823      0.00000
```

The gap goes from 4.7610 − 1.3747 = 3.386 eV to 4.7645 − 1.6531 = 3.111 eV, a change of -0.275 eV. Added to HSE06's gap, that gives 3.72 eV. The spectrum below leaves the coupling out.

#### Which transitions are allowed

A transition's oscillator strength along an axis is f = ΔE |r|² / (ħ²/2m), with r the dipole between its two states, read from VASP's file WAVEDER. It is added up over degenerate levels, for one spin. ħ²/2m is 3.810 eV Å². Here and below, physical constants are CODATA's. V1 is the highest filled band and C1 the lowest empty one. Here a transition counts as allowed if f reaches 0.05 along some axis, as forbidden if it stays under 0.001, and as weak in between. These are the lowest at the points of the further run, among those from at most the 11 highest filled bands to at most the 7 lowest empty ones, with r²SCAN+rVV10's own energies.

At (0, 0, 0.5):

| ΔE (eV) | From | To | r² along x, y, z (Å²) | f along x | f along y | f along z | Kind |
| --- | --- | --- | --- | --- | --- | --- | --- |
| 3.368 | V1 (I p 94%) | C1 (Zn s 52%, I p 24% and I s 17%) | 1.0920, 0.0652, 0.0456 | 0.9653 | 0.0577 | 0.0403 | allowed |
| 3.465 | V2 (I p 92%) | C1 (Zn s 52%, I p 24% and I s 17%) | 0.1157, 1.2324, 0.1624 | 0.1053 | 1.1207 | 0.1477 | allowed |
| 3.572 | V3 (I p 92%) | C1 (Zn s 52%, I p 24% and I s 17%) | 0.0533, 0.0553, 0.5862 | 0.0499 | 0.0518 | 0.5497 | allowed |
| 3.670 | V4 (I p 90%) | C1 (Zn s 52%, I p 24% and I s 17%) | 0.0000, 0.0285, 0.1237 | 0.0000 | 0.0275 | 0.1191 | allowed |
| 3.725 | V5 (I p 91%) | C1 (Zn s 52%, I p 24% and I s 17%) | 0.0070, 0.0122, 0.0998 | 0.0069 | 0.0119 | 0.0975 | allowed |
| 3.778 | V1 (I p 94%) | C2 (Zn s 54% and I p 30%) | 0.0001, 0.0001, 0.0101 | 0.0001 | 0.0001 | 0.0100 | weak |
| 3.814 | V6 (I p 88%) | C1 (Zn s 52%, I p 24% and I s 17%) | 0.0006, 0.2734, 0.4602 | 0.0006 | 0.2737 | 0.4607 | allowed |
| 3.874 | V2 (I p 92%) | C2 (Zn s 54% and I p 30%) | 0.0002, 0.0067, 0.0017 | 0.0002 | 0.0068 | 0.0017 | weak |
| 3.953 | V1 (I p 94%) | C3 (Zn s 53% and I p 29%) | 0.1381, 0.0218, 0.0024 | 0.1433 | 0.0226 | 0.0025 | allowed |
| 3.957 | V7 (I p 90%) | C1 (Zn s 52%, I p 24% and I s 17%) | 0.0228, 0.0587, 0.0031 | 0.0237 | 0.0610 | 0.0032 | allowed |
| 3.982 | V3 (I p 92%) | C2 (Zn s 54% and I p 30%) | 0.0752, 0.0390, 0.0168 | 0.0785 | 0.0408 | 0.0176 | allowed |
| 3.996 | V8 (I p 90%) | C1 (Zn s 52%, I p 24% and I s 17%) | 0.0042, 0.1121, 0.0109 | 0.0044 | 0.1176 | 0.0114 | allowed |

At (0, -0.5, 0):

| ΔE (eV) | From | To | r² along x, y, z (Å²) | f along x | f along y | f along z | Kind |
| --- | --- | --- | --- | --- | --- | --- | --- |
| 3.642 | V1 (I p 93%) | C1 (Zn s 57%, I p 28% and I d 12%) | 0.0049, 0.0006, 0.0051 | 0.0047 | 0.0005 | 0.0048 | weak |
| 3.730 | V2 (I p 94%) | C1 (Zn s 57%, I p 28% and I d 12%) | 0.0164, 0.0001, 0.0056 | 0.0161 | 0.0001 | 0.0055 | weak |
| 3.763 | V3 (I p 92%) | C1 (Zn s 57%, I p 28% and I d 12%) | 0.0026, 0.0006, 0.0009 | 0.0026 | 0.0006 | 0.0009 | weak |
| 3.771 | V1 (I p 93%) | C2 (Zn s 57% and I p 29%) | 0.0112, 0.0005, 0.0699 | 0.0110 | 0.0005 | 0.0692 | allowed |
| 3.805 | V4 (I p 95%) | C1 (Zn s 57%, I p 28% and I d 12%) | 0.0002, 0.0024, 0.0011 | 0.0002 | 0.0024 | 0.0011 | weak |
| 3.860 | V2 (I p 94%) | C2 (Zn s 57% and I p 29%) | 0.0104, 0.0005, 0.0006 | 0.0105 | 0.0005 | 0.0006 | weak |
| 3.873 | V5 (I p 95%) | C1 (Zn s 57%, I p 28% and I d 12%) | 0.0001, 0.0006, 0.0079 | 0.0001 | 0.0006 | 0.0080 | weak |
| 3.893 | V3 (I p 92%) | C2 (Zn s 57% and I p 29%) | 0.0795, 0.0036, 0.0642 | 0.0812 | 0.0037 | 0.0656 | allowed |
| 3.909 | V6 (I p 91%) | C1 (Zn s 57%, I p 28% and I d 12%) | 0.0000, 0.0000, 0.0427 | 0.0000 | 0.0000 | 0.0439 | weak |
| 3.935 | V4 (I p 95%) | C2 (Zn s 57% and I p 29%) | 0.0028, 0.0372, 0.0217 | 0.0029 | 0.0384 | 0.0224 | weak |
| 4.003 | V5 (I p 95%) | C2 (Zn s 57% and I p 29%) | 0.0374, 0.0013, 0.0027 | 0.0393 | 0.0013 | 0.0028 | weak |
| 4.019 | V7 (I p 92%) | C1 (Zn s 57%, I p 28% and I d 12%) | 0.0619, 0.0006, 0.0065 | 0.0653 | 0.0006 | 0.0069 | allowed |

At Γ:

| ΔE (eV) | From | To | r² along x, y, z (Å²) | f along x | f along y | f along z | Kind |
| --- | --- | --- | --- | --- | --- | --- | --- |
| 3.434 | V1 (I p 93%) | C1 (Zn s 51%, I p 25% and I s 17%) | 0.8277, 0.0682, 0.0076 | 0.7461 | 0.0615 | 0.0068 | allowed |
| 3.531 | V2 (I p 92%) | C1 (Zn s 51%, I p 25% and I s 17%) | 0.1086, 1.0293, 0.1043 | 0.1007 | 0.9540 | 0.0967 | allowed |
| 3.632 | V3 (I p 92%) | C1 (Zn s 51%, I p 25% and I s 17%) | 0.1159, 0.0294, 0.4972 | 0.1104 | 0.0280 | 0.4739 | allowed |
| 3.650 | V1 (I p 93%) | C2 (Zn s 53% and I p 29%) | 0.3987, 0.0581, 0.0022 | 0.3820 | 0.0556 | 0.0021 | allowed |
| 3.738 | V4 (I p 91%) | C1 (Zn s 51%, I p 25% and I s 17%) | 0.0035, 0.1625, 0.0183 | 0.0034 | 0.1594 | 0.0179 | allowed |
| 3.747 | V2 (I p 92%) | C2 (Zn s 53% and I p 29%) | 0.0023, 0.4550, 0.0158 | 0.0023 | 0.4475 | 0.0155 | allowed |
| 3.785 | V5 (I p 91%) | C1 (Zn s 51%, I p 25% and I s 17%) | 0.0090, 0.0075, 0.0005 | 0.0089 | 0.0074 | 0.0005 | weak |
| 3.847 | V3 (I p 92%) | C2 (Zn s 53% and I p 29%) | 0.0033, 0.0540, 0.2072 | 0.0033 | 0.0545 | 0.2092 | allowed |
| 3.868 | V6 (I p 90%) | C1 (Zn s 51%, I p 25% and I s 17%) | 0.0003, 0.4778, 0.2794 | 0.0003 | 0.4851 | 0.2837 | allowed |
| 3.953 | V4 (I p 91%) | C2 (Zn s 53% and I p 29%) | 0.0001, 0.0128, 0.0271 | 0.0001 | 0.0132 | 0.0281 | weak |
| 3.969 | V1 (I p 93%) | C3 (Zn s 53% and I p 27%) | 0.0105, 0.0277, 0.0227 | 0.0109 | 0.0289 | 0.0237 | weak |
| 4.000 | V5 (I p 91%) | C2 (Zn s 53% and I p 29%) | 0.1356, 0.1228, 0.1058 | 0.1423 | 0.1290 | 0.1111 | allowed |

The lowest transition, at (0, 0, 0.5), goes from I p 94% to Zn s 52%, I p 24% and I s 17%. It is allowed, with f = 0.965 along x.

#### The spectrum

These are rows of VASP's imaginary part, every 0.1 eV and then every 0.5, on the 6×4×2 mesh, from just under the gap, before any shift.

```
  frequency dependent IMAGINARY DIELECTRIC FUNCTION (independent particle, no local field effects) density-density
     E(ev)      X         Y         Z        XY        YZ        ZX
    3.100000    0.000000    0.000000    0.000000    0.000000    0.000000    0.000000
    3.200000    0.000000    0.000000    0.000000    0.000000    0.000000    0.000000
    3.300000    0.000000    0.000000    0.000000    0.000000    0.000000    0.000000
    3.400000    0.095417    0.014358    0.012238    0.019163   -0.001090   -0.021553
    3.500000    0.494891    0.175164    0.164549    0.061107    0.032932   -0.153800
    3.600000    0.485716    0.642451    0.411633   -0.161433    0.220998   -0.183940
    3.700000    0.544110    0.411315    0.906777   -0.072615    0.236452    0.066154
    3.800000    1.014718    0.668653    0.982345    0.047646    0.068361   -0.162925
    3.900000    1.298159    0.893294    1.080722   -0.036115   -0.031224   -0.411011
    4.000000    2.106357    1.405017    2.086100   -0.059014   -0.052857   -0.677501
    4.100000    2.547744    1.986162    2.347680    0.177170    0.224391   -0.353977
    4.200000    2.446778    2.439282    2.565942   -0.013474    0.272299   -0.548420
    4.300000    3.624359    2.616196    2.598379   -0.127065   -0.055689   -0.324317
    4.400000    4.034632    3.238482    3.930607    0.225727    0.283052   -0.145817
    4.500000    3.993092    3.077705    3.967534    0.488043    0.019306   -0.589061
    4.600000    3.601012    3.887009    4.469585   -0.059335    0.018970   -0.529500
    4.700000    3.605009    3.900060    4.957098   -0.335060    0.108438   -0.183156
    4.800000    4.012707    4.389768    4.929354   -0.007635    0.144211    0.007426
    4.900000    5.027538    4.629749    6.188018   -0.420424    0.523060    0.419457
    5.000000    5.094717    4.485710    6.786924   -0.274206    0.587790    0.329536
    5.100000    5.209850    4.750859    6.992830   -0.080532    0.301057    0.921668
    5.200000    5.101366    4.504473    5.703327   -0.254863    0.293093    0.907571
    5.300000    4.605393    4.120547    5.875562    0.049646    0.730054    0.703552
    5.400000    4.302382    4.902266    6.973525    0.429119    0.422313    1.065642
    5.500000    3.740407    4.516967    5.322215    0.585768    0.125455    1.111668
    5.600000    3.708794    5.201280    6.081493    0.259946    0.413837    0.901540
    5.700000    3.752972    5.047293    5.702920    0.396689    0.380866    0.810091
    5.800000    3.605866    5.252230    5.367502    0.290947    0.392476    0.626386
    5.900000    3.856686    5.606488    5.899542    0.300711    0.139092    0.774947
    6.000000    4.073370    6.068075    6.326839    0.486269    0.409740    0.737852
    6.100000    4.410560    6.211463    6.201129    0.639266    0.297388    0.701090
    6.200000    4.609059    6.571092    6.378884    0.221558   -0.196282    0.802436
    6.300000    4.813981    7.189949    6.831160   -0.183242   -0.372079    1.022796
    6.400000    4.939415    7.417561    6.662682   -0.126345   -0.440564    0.819784
    6.500000    5.405427    7.565769    6.964562   -0.168302   -0.552624    0.808137
    6.600000    5.962294    8.410397    7.535977   -0.370712   -0.646415    0.963870
    6.700000    5.904557    8.534538    7.313454   -0.206769   -0.581937    0.713233
    6.800000    6.035986    8.570669    7.472346   -0.012709   -0.547787    0.728921
    6.900000    6.369397    8.777858    7.409218    0.309924   -0.730030    0.574232
    7.000000    6.632239    8.827428    7.381749    0.536825   -0.643972    0.666381
    7.100000    6.730507    8.865125    7.342550    0.652955   -0.074424    0.514751
    7.200000    6.544078    8.212112    7.185554    0.423397    0.029608    0.553142
    7.300000    6.435776    7.457716    7.164254    0.352509   -0.025738    0.373514
    7.400000    6.534290    7.365211    6.563863    0.174946    0.145014    0.195228
    7.500000    5.950312    7.509793    6.173139    0.315238   -0.235465    0.029196
    7.600000    6.141518    6.830114    6.066522   -0.016554   -0.012854   -0.092575
    7.700000    6.350382    6.896532    6.512056   -0.279634   -0.093392   -0.071722
    7.800000    5.653053    6.444296    5.773958   -0.393851   -0.153381   -0.175837
    7.900000    5.933677    6.715903    5.820466   -0.428687   -0.308319   -0.399664
    8.000000    6.145439    6.418158    5.989025   -0.235680   -0.198372    0.027690
    8.100000    5.719137    5.873652    5.531955   -0.342162   -0.455872   -0.161559
    8.200000    5.453614    5.536360    4.978448   -0.378855   -0.182280   -0.208704
    8.300000    5.611834    5.634528    4.844978   -0.153705    0.034265   -0.310155
    8.400000    5.351712    5.459100    4.679844   -0.089415   -0.183732   -0.386437
    8.500000    5.378687    5.234476    4.422011   -0.050462   -0.227188   -0.284895
    8.600000    5.543101    4.764665    4.266149    0.040957   -0.228894   -0.117481
    8.700000    5.155231    4.177574    3.902840    0.078317   -0.129606   -0.317837
    8.800000    5.005031    4.109772    3.819248   -0.045422   -0.114413   -0.385623
    8.900000    4.774171    3.925735    3.489525   -0.001763   -0.187787   -0.424363
    9.000000    4.630254    3.852630    3.446732   -0.128103   -0.143333   -0.425643
    9.100000    4.138817    3.395899    3.252360   -0.035393   -0.088091   -0.166194
    9.200000    4.009119    3.212844    3.164748   -0.015902   -0.006800   -0.214187
    9.300000    3.778372    2.865126    2.986614   -0.063161    0.011456   -0.130293
    9.400000    3.547986    2.761137    3.061863   -0.071016    0.102357   -0.218101
    9.500000    3.396047    2.721429    3.017101    0.028210    0.118894   -0.237690
    9.600000    3.260497    2.455531    2.819338   -0.009641    0.074800   -0.142653
    9.700000    3.233503    2.503208    2.785855    0.016157    0.152032   -0.143135
    9.800000    3.034136    2.414920    2.676564    0.030874    0.200003   -0.083995
    9.900000    2.844461    2.348467    2.566213    0.045131    0.165786   -0.126643
   10.000000    2.710615    2.247721    2.513468    0.074142    0.082824   -0.162037
   10.100000    2.807114    2.159039    2.479144    0.025214    0.165798   -0.133057
   10.200000    2.736579    2.203041    2.427818   -0.006468    0.168598   -0.102241
   10.300000    2.762974    2.235898    2.393626    0.045078    0.174365   -0.021336
   10.400000    2.741932    2.027665    2.412563    0.064093    0.160391   -0.090128
   10.500000    2.715137    1.981843    2.358535   -0.013280    0.087803   -0.125757
   10.600000    2.644368    2.012323    2.402389   -0.054762    0.107714   -0.072293
   10.700000    2.515297    1.891874    2.259947    0.030288    0.128516   -0.118610
   10.800000    2.540779    1.842021    2.097813   -0.007428    0.100880   -0.180936
   10.900000    2.423583    1.771544    2.050073    0.021827    0.090164   -0.150037
   11.000000    2.289432    1.736518    1.993343    0.046873    0.065985   -0.214814
   11.100000    2.079190    1.635283    1.812877    0.004827    0.063711   -0.142522
   11.200000    2.000425    1.598545    1.753480    0.018750    0.021650   -0.119923
   11.300000    1.884723    1.465630    1.682173    0.008202    0.058714   -0.113333
   11.400000    1.985527    1.493209    1.624244   -0.021478    0.036514   -0.106008
   11.500000    1.937088    1.507344    1.521676   -0.056588    0.017030   -0.104830
   11.600000    1.842980    1.435249    1.492847   -0.042789    0.018989   -0.128292
   11.700000    1.781191    1.429165    1.465848   -0.010754   -0.003386   -0.145531
   11.800000    1.735845    1.410658    1.383154   -0.027407   -0.008691   -0.115782
   11.900000    1.591361    1.389250    1.329391   -0.001453   -0.047639   -0.095906
   12.000000    1.582556    1.389150    1.302679   -0.022827   -0.054259   -0.109728
   12.100000    1.430182    1.283940    1.270418    0.007692   -0.060858   -0.082204
   12.200000    1.345795    1.302673    1.293187    0.021487   -0.070198   -0.108497
   12.300000    1.341978    1.241623    1.243225    0.023947   -0.060122   -0.114467
   12.400000    1.307122    1.219696    1.191164   -0.013587   -0.044761   -0.089124
   12.500000    1.244914    1.158789    1.128236   -0.040544   -0.006404   -0.056532
   12.600000    1.171600    1.073586    1.071121    0.003494   -0.010900   -0.033942
   12.700000    1.143346    1.102734    1.076736    0.014939   -0.037538   -0.057708
   12.800000    1.016405    1.009397    1.043821   -0.014890   -0.047563   -0.075742
   12.900000    0.992578    1.001287    1.018989   -0.032807   -0.046093   -0.034110
   13.000000    0.984719    1.013389    1.013256   -0.019462   -0.009264   -0.051609
   13.100000    0.953672    0.994083    0.966209   -0.003190   -0.011877   -0.053269
   13.200000    0.991504    0.995021    0.929466   -0.052783   -0.013671   -0.030613
   13.300000    0.988956    0.957656    0.958533   -0.049881   -0.014264   -0.046095
   13.500000    0.892844    0.900508    0.866680   -0.012733   -0.014834   -0.020688
   14.000000    0.793673    0.754184    0.756405    0.000473   -0.003455   -0.029559
   14.500000    0.722378    0.668315    0.701282   -0.016846   -0.007445   -0.031071
   15.000000    0.625318    0.597836    0.604351    0.007959    0.012153   -0.024435
   15.500000    0.560948    0.545978    0.570109    0.011134    0.003557   -0.013221
   16.000000    0.529623    0.531149    0.535029    0.001613    0.001000   -0.003235
   16.500000    0.451955    0.467598    0.464293    0.004529    0.008883   -0.021675
   17.000000    0.420042    0.419010    0.422447   -0.001180    0.013847    0.004463
   17.500000    0.391514    0.393079    0.389561   -0.005821    0.001255   -0.000927
   18.000000    0.371934    0.347342    0.352606   -0.008746    0.004830    0.000831
   18.500000    0.340596    0.295126    0.323033   -0.007429   -0.001248   -0.005502
   19.000000    0.321502    0.286039    0.304640   -0.006766   -0.002639   -0.002130
   19.500000    0.281221    0.262712    0.258330    0.005280   -0.001062   -0.003118
   20.000000    0.256198    0.240006    0.244850   -0.002159    0.004284   -0.003167
   20.500000    0.235984    0.215414    0.221958    0.001458    0.000156   -0.006082
   21.000000    0.211945    0.207213    0.206003    0.002899   -0.000170   -0.005877
   21.500000    0.197322    0.190971    0.188663   -0.000616   -0.002740   -0.002800
   22.000000    0.176370    0.176862    0.175194   -0.001068    0.000273   -0.002408
   22.500000    0.165476    0.161030    0.159605   -0.001914    0.001255   -0.000497
   23.000000    0.152981    0.149795    0.148851    0.000093    0.002752   -0.000845
   23.500000    0.147845    0.143655    0.142083   -0.001791    0.001541   -0.001004
   24.000000    0.133615    0.127019    0.130979   -0.000321    0.001567    0.000557
```

Every transition under 30 eV was moved up by the 0.638 eV that brings the gap to HSE06's, with its dipole kept, and ε₁ was found again. That takes the mean static permittivity from 4.46 to 4.16, with principal values from 4.00 to 4.29.

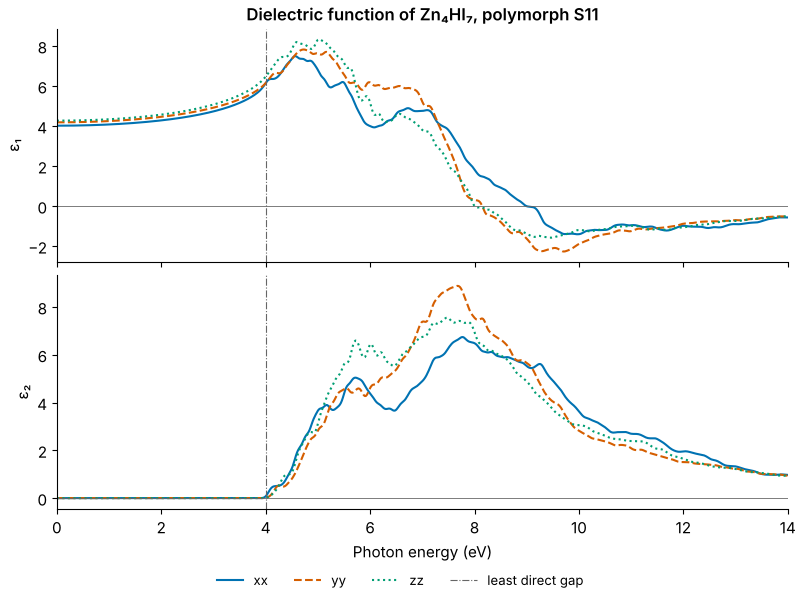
The real (top) and imaginary (bottom) diagonal parts of the dielectric tensor from independent transitions in r²SCAN+rVV10, moved up by 0.64 eV to HSE06's gap, smoothed by 0.05 eV.

The table gives the tensor that results, in the axes above, each value as a mean over 0.02 eV. The complex index is n + ik = √ε, the absorption coefficient is α = 4πk/λ, and the reflectance face on is |(√ε − 1)/(√ε + 1)|². In the table n, k and α are those of the mean of the tensor's diagonal, and R is the mean over its three principal polarisations.

| Energy (eV) | ε₁ xx | ε₁ yy | ε₁ zz | ε₁ xy | ε₁ xz | ε₁ yz | ε₂ xx | ε₂ yy | ε₂ zz | ε₂ xy | ε₂ xz | ε₂ yz | n | k | α (1/µm) | R (%) |
| --- | --- | --- | --- | --- | --- | --- | --- | --- | --- | --- | --- | --- | --- | --- | --- | --- |
| 0.0 | 4.02 | 4.18 | 4.27 | 0.01 | 0.07 | 0.02 | 0.00 | 0.00 | 0.00 | 0.00 | 0.00 | 0.00 | 2.038 | 0.000 | 0.00 | 11.7 |
| 0.5 | 4.03 | 4.20 | 4.28 | 0.01 | 0.07 | 0.02 | 0.00 | 0.00 | 0.00 | 0.00 | 0.00 | 0.00 | 2.042 | 0.000 | 0.00 | 11.7 |
| 1.0 | 4.08 | 4.25 | 4.34 | 0.01 | 0.07 | 0.02 | 0.00 | 0.00 | 0.00 | 0.00 | 0.00 | 0.00 | 2.054 | 0.000 | 0.00 | 11.9 |
| 1.5 | 4.16 | 4.33 | 4.43 | 0.01 | 0.08 | 0.02 | 0.00 | 0.00 | 0.00 | 0.00 | 0.00 | 0.00 | 2.075 | 0.000 | 0.00 | 12.2 |
| 2.0 | 4.28 | 4.46 | 4.57 | 0.01 | 0.08 | 0.03 | 0.00 | 0.00 | 0.00 | 0.00 | 0.00 | 0.00 | 2.106 | 0.000 | 0.00 | 12.7 |
| 2.5 | 4.46 | 4.64 | 4.77 | 0.01 | 0.08 | 0.03 | 0.00 | 0.00 | 0.00 | 0.00 | 0.00 | 0.00 | 2.151 | 0.000 | 0.00 | 13.3 |
| 3.0 | 4.73 | 4.91 | 5.07 | 0.01 | 0.08 | 0.04 | 0.00 | 0.00 | 0.00 | 0.00 | 0.00 | 0.00 | 2.215 | 0.000 | 0.00 | 14.3 |
| 3.1 | 4.80 | 4.98 | 5.15 | 0.01 | 0.08 | 0.04 | 0.00 | 0.00 | 0.00 | 0.00 | 0.00 | 0.00 | 2.231 | 0.000 | 0.00 | 14.5 |
| 3.2 | 4.87 | 5.06 | 5.23 | 0.01 | 0.08 | 0.05 | 0.00 | 0.00 | 0.00 | 0.00 | 0.00 | 0.00 | 2.248 | 0.000 | 0.00 | 14.8 |
| 3.3 | 4.96 | 5.14 | 5.32 | 0.01 | 0.08 | 0.05 | 0.00 | 0.00 | 0.00 | 0.00 | 0.00 | 0.00 | 2.267 | 0.000 | 0.00 | 15.0 |
| 3.4 | 5.05 | 5.23 | 5.42 | 0.01 | 0.07 | 0.05 | 0.00 | 0.00 | 0.00 | 0.00 | 0.00 | 0.00 | 2.288 | 0.000 | 0.00 | 15.3 |
| 3.5 | 5.15 | 5.33 | 5.54 | 0.01 | 0.07 | 0.06 | 0.00 | 0.00 | 0.00 | 0.00 | 0.00 | 0.00 | 2.311 | 0.000 | 0.00 | 15.7 |
| 3.6 | 5.27 | 5.44 | 5.67 | 0.01 | 0.07 | 0.07 | 0.00 | 0.00 | 0.00 | 0.00 | 0.00 | 0.00 | 2.337 | 0.000 | 0.00 | 16.0 |
| 3.7 | 5.41 | 5.57 | 5.81 | 0.00 | 0.06 | 0.07 | 0.00 | 0.00 | 0.00 | 0.00 | 0.00 | 0.00 | 2.366 | 0.000 | 0.00 | 16.5 |
| 3.8 | 5.57 | 5.72 | 5.98 | 0.00 | 0.05 | 0.08 | 0.00 | 0.00 | 0.00 | 0.00 | 0.00 | 0.00 | 2.399 | 0.000 | 0.00 | 16.9 |
| 3.9 | 5.78 | 5.89 | 6.18 | 0.00 | 0.03 | 0.10 | 0.00 | 0.00 | 0.00 | 0.00 | 0.00 | 0.00 | 2.440 | 0.000 | 0.00 | 17.5 |
| 4.0 | 6.12 | 6.13 | 6.45 | 0.01 | -0.02 | 0.12 | 0.00 | 0.00 | 0.00 | 0.00 | 0.00 | 0.00 | 2.497 | 0.000 | 0.00 | 18.3 |
| 4.1 | 6.34 | 6.46 | 6.81 | -0.04 | -0.05 | 0.18 | 0.53 | 0.10 | 0.11 | 0.11 | -0.14 | 0.00 | 2.557 | 0.048 | 2.00 | 19.2 |
| 4.2 | 6.37 | 6.72 | 7.17 | -0.14 | 0.04 | 0.23 | 0.53 | 0.52 | 0.34 | -0.08 | -0.23 | 0.16 | 2.601 | 0.089 | 3.79 | 19.8 |
| 4.3 | 6.63 | 6.59 | 7.48 | 0.05 | 0.17 | 0.08 | 0.57 | 0.48 | 0.78 | -0.13 | -0.05 | 0.26 | 2.629 | 0.116 | 5.07 | 20.2 |
| 4.4 | 7.09 | 7.06 | 7.33 | 0.07 | -0.18 | -0.07 | 0.79 | 0.53 | 0.97 | 0.05 | 0.02 | 0.12 | 2.679 | 0.142 | 6.34 | 21.0 |
| 4.5 | 7.23 | 7.30 | 7.75 | 0.01 | -0.15 | -0.06 | 1.08 | 0.74 | 0.89 | -0.12 | -0.32 | 0.06 | 2.731 | 0.165 | 7.55 | 21.7 |
| 4.6 | 7.49 | 7.65 | 8.31 | 0.00 | -0.02 | 0.11 | 2.08 | 1.17 | 1.79 | -0.07 | -0.55 | -0.17 | 2.812 | 0.298 | 13.92 | 23.1 |
| 4.7 | 7.37 | 7.82 | 7.94 | 0.08 | 0.34 | 0.16 | 2.14 | 1.68 | 2.16 | 0.08 | -0.35 | 0.30 | 2.799 | 0.356 | 16.96 | 23.1 |
| 4.8 | 6.97 | 7.70 | 7.86 | 0.05 | 0.24 | 0.03 | 2.67 | 2.13 | 2.75 | -0.30 | -0.58 | 0.19 | 2.777 | 0.453 | 22.05 | 23.3 |
| 4.9 | 7.20 | 7.40 | 7.55 | 0.01 | 0.41 | -0.19 | 3.39 | 2.47 | 2.75 | -0.13 | -0.71 | 0.05 | 2.767 | 0.518 | 25.74 | 23.6 |
| 5.0 | 7.10 | 7.86 | 8.71 | 0.31 | 0.53 | 0.15 | 3.93 | 2.94 | 3.10 | 0.04 | -0.29 | 0.35 | 2.868 | 0.579 | 29.36 | 25.1 |
| 5.1 | 6.49 | 7.51 | 8.24 | 0.14 | 0.53 | -0.14 | 3.70 | 2.96 | 3.76 | 0.20 | -0.69 | 0.08 | 2.793 | 0.622 | 32.13 | 24.5 |
| 5.2 | 5.70 | 7.67 | 7.90 | -0.28 | 0.77 | 0.05 | 4.01 | 3.87 | 4.51 | 0.11 | -0.32 | -0.13 | 2.765 | 0.746 | 39.33 | 25.0 |
| 5.3 | 6.03 | 7.20 | 7.90 | -0.18 | 1.22 | 0.24 | 3.55 | 3.88 | 4.76 | -0.27 | -0.32 | -0.06 | 2.754 | 0.738 | 39.66 | 24.7 |
| 5.4 | 6.01 | 6.72 | 7.22 | 0.19 | 1.16 | 0.25 | 3.76 | 4.42 | 5.19 | -0.39 | -0.17 | 0.09 | 2.707 | 0.823 | 45.03 | 24.9 |
| 5.5 | 6.50 | 6.49 | 7.32 | -0.04 | 1.19 | 0.23 | 4.30 | 4.30 | 5.77 | -0.61 | 0.37 | 0.48 | 2.745 | 0.873 | 48.64 | 25.6 |
| 5.6 | 5.52 | 5.74 | 7.00 | 0.36 | 1.05 | -0.16 | 4.49 | 4.20 | 4.99 | -0.06 | 0.36 | 0.45 | 2.616 | 0.871 | 49.45 | 24.3 |
| 5.7 | 5.20 | 6.18 | 6.35 | 0.34 | 1.04 | -0.12 | 4.96 | 4.36 | 6.41 | -0.09 | 0.78 | 0.26 | 2.628 | 0.998 | 57.63 | 25.7 |
| 5.8 | 4.72 | 5.92 | 5.06 | 0.30 | 0.83 | 0.14 | 4.88 | 4.63 | 6.27 | -0.27 | 0.99 | 0.04 | 2.515 | 1.046 | 61.48 | 25.1 |
| 5.9 | 4.09 | 5.80 | 5.37 | 0.49 | 0.43 | 0.22 | 4.63 | 4.01 | 5.66 | 0.01 | 0.78 | 0.42 | 2.455 | 0.971 | 58.05 | 23.8 |
| 6.0 | 3.95 | 6.22 | 5.30 | 0.72 | 0.70 | -0.24 | 4.36 | 4.62 | 6.67 | 0.20 | 0.96 | 0.61 | 2.499 | 1.044 | 63.49 | 25.0 |
| 6.1 | 3.81 | 5.83 | 4.25 | 0.34 | 0.38 | -0.35 | 3.99 | 4.70 | 5.91 | 0.53 | 1.09 | 0.23 | 2.382 | 1.021 | 63.14 | 23.6 |
| 6.2 | 3.94 | 6.03 | 4.60 | 0.04 | 0.06 | -0.15 | 3.98 | 5.22 | 6.64 | 0.39 | 1.18 | 0.54 | 2.452 | 1.077 | 67.65 | 24.8 |
| 6.3 | 4.17 | 5.83 | 4.17 | 0.19 | -0.09 | -0.26 | 3.61 | 4.95 | 5.53 | 0.26 | 0.82 | 0.29 | 2.386 | 0.984 | 62.86 | 23.3 |
| 6.4 | 4.24 | 5.98 | 4.18 | -0.01 | -0.04 | -0.38 | 3.76 | 5.21 | 5.61 | 0.45 | 0.73 | 0.42 | 2.412 | 1.007 | 65.35 | 23.8 |
| 6.5 | 4.67 | 5.96 | 4.57 | -0.04 | 0.17 | -0.56 | 3.61 | 5.38 | 5.52 | 0.26 | 0.76 | 0.29 | 2.457 | 0.984 | 64.84 | 23.9 |
| 6.6 | 4.69 | 6.08 | 4.66 | 0.04 | -0.05 | -0.46 | 4.01 | 5.82 | 5.96 | 0.44 | 0.80 | 0.34 | 2.500 | 1.053 | 70.44 | 25.1 |
| 6.7 | 4.91 | 5.91 | 4.37 | -0.12 | 0.02 | -0.64 | 4.22 | 5.91 | 6.05 | 0.48 | 0.76 | 0.33 | 2.496 | 1.081 | 73.39 | 25.5 |
| 6.8 | 4.80 | 5.83 | 4.20 | -0.52 | 0.08 | -0.94 | 4.62 | 6.36 | 6.42 | 0.31 | 0.74 | -0.02 | 2.507 | 1.157 | 79.76 | 26.6 |
| 6.9 | 4.77 | 5.78 | 4.10 | -0.50 | -0.04 | -0.80 | 4.64 | 6.96 | 6.68 | -0.07 | 1.04 | -0.18 | 2.519 | 1.210 | 84.59 | 27.2 |
| 7.0 | 4.71 | 5.14 | 3.76 | -0.21 | -0.27 | -0.66 | 4.88 | 7.64 | 6.87 | -0.13 | 0.88 | -0.42 | 2.493 | 1.296 | 91.92 | 28.1 |
| 7.1 | 4.81 | 5.02 | 3.75 | -0.19 | -0.28 | -0.59 | 5.18 | 7.25 | 6.80 | -0.13 | 0.82 | -0.45 | 2.488 | 1.288 | 92.72 | 28.1 |
| 7.2 | 4.67 | 4.84 | 3.30 | -0.15 | -0.35 | -0.50 | 5.78 | 8.08 | 7.49 | -0.31 | 0.89 | -0.68 | 2.507 | 1.420 | 103.61 | 29.9 |
| 7.3 | 4.09 | 4.19 | 2.92 | 0.22 | -0.51 | -0.14 | 5.78 | 8.28 | 7.03 | -0.27 | 0.69 | -0.80 | 2.418 | 1.453 | 107.53 | 29.8 |
| 7.4 | 3.89 | 3.43 | 2.50 | 0.35 | -0.52 | -0.10 | 5.95 | 8.65 | 7.47 | -0.08 | 0.78 | -0.42 | 2.379 | 1.546 | 115.97 | 31.1 |
| 7.5 | 3.83 | 2.98 | 2.01 | 0.52 | -0.65 | -0.01 | 6.36 | 8.80 | 7.69 | 0.06 | 0.67 | -0.78 | 2.357 | 1.616 | 122.86 | 32.1 |
| 7.6 | 3.40 | 2.36 | 1.78 | 0.35 | -0.52 | 0.31 | 6.56 | 8.80 | 7.17 | 0.42 | 0.61 | -0.67 | 2.284 | 1.644 | 126.62 | 32.2 |
| 7.7 | 3.06 | 1.63 | 1.41 | 0.02 | -0.72 | 0.57 | 6.62 | 8.98 | 7.47 | 0.64 | 0.63 | -0.16 | 2.235 | 1.721 | 134.28 | 33.5 |
| 7.8 | 2.38 | 0.66 | 0.97 | -0.30 | -0.63 | 0.24 | 6.83 | 8.44 | 7.23 | 0.52 | 0.50 | -0.03 | 2.116 | 1.772 | 140.11 | 34.2 |
| 7.9 | 2.15 | 0.33 | 0.61 | -0.33 | -0.87 | 0.20 | 6.63 | 8.01 | 7.65 | 0.31 | 0.64 | -0.07 | 2.065 | 1.799 | 144.01 | 34.7 |
| 8.0 | 1.77 | 0.16 | -0.24 | -0.41 | -0.94 | 0.02 | 6.54 | 7.62 | 7.01 | 0.25 | 0.27 | 0.20 | 1.954 | 1.806 | 146.40 | 35.1 |
| 8.1 | 1.43 | 0.30 | -0.04 | -0.48 | -0.97 | -0.21 | 6.36 | 7.52 | 6.55 | 0.40 | 0.12 | -0.06 | 1.923 | 1.770 | 145.35 | 34.4 |
| 8.2 | 1.48 | -0.60 | -0.21 | -0.63 | -0.80 | 0.13 | 6.32 | 7.74 | 6.75 | 0.06 | -0.08 | -0.13 | 1.893 | 1.833 | 152.32 | 35.8 |
| 8.3 | 1.60 | -0.36 | 0.18 | -0.70 | -0.68 | 0.06 | 6.14 | 7.18 | 6.23 | -0.22 | -0.10 | -0.16 | 1.872 | 1.741 | 146.42 | 34.0 |
| 8.4 | 1.13 | -0.38 | -0.22 | -0.54 | -0.68 | -0.11 | 6.11 | 7.07 | 6.12 | -0.38 | -0.26 | 0.01 | 1.818 | 1.770 | 150.66 | 34.7 |
| 8.5 | 0.73 | -0.83 | -0.80 | -0.09 | -0.61 | -0.11 | 6.02 | 6.68 | 6.19 | -0.57 | -0.16 | -0.38 | 1.732 | 1.817 | 156.54 | 35.9 |
| 8.6 | 0.91 | -0.99 | -0.71 | -0.03 | -0.36 | 0.01 | 5.83 | 6.39 | 5.80 | -0.20 | -0.11 | -0.09 | 1.695 | 1.771 | 154.39 | 35.1 |
| 8.7 | 0.62 | -1.42 | -0.98 | -0.20 | -0.58 | 0.01 | 5.80 | 6.01 | 5.50 | -0.16 | -0.03 | -0.19 | 1.613 | 1.788 | 157.70 | 36.1 |
| 8.8 | 0.27 | -1.31 | -1.32 | 0.01 | -0.56 | 0.21 | 5.98 | 5.75 | 5.20 | -0.48 | -0.11 | -0.21 | 1.567 | 1.801 | 160.60 | 36.7 |
| 8.9 | 0.14 | -1.46 | -1.40 | 0.30 | -0.48 | 0.20 | 5.78 | 5.94 | 5.18 | -0.40 | -0.32 | -0.09 | 1.549 | 1.818 | 164.00 | 37.1 |
| 9.0 | -0.12 | -1.70 | -1.45 | 0.16 | -0.53 | -0.05 | 5.48 | 5.68 | 4.92 | -0.12 | -0.29 | -0.13 | 1.480 | 1.811 | 165.19 | 37.7 |
| 9.1 | -0.11 | -2.00 | -1.53 | 0.13 | -0.30 | 0.08 | 5.38 | 5.48 | 4.72 | 0.08 | -0.37 | -0.20 | 1.435 | 1.809 | 166.82 | 38.0 |
| 9.2 | -0.13 | -2.21 | -1.42 | 0.15 | -0.22 | 0.09 | 5.58 | 4.95 | 4.24 | 0.00 | -0.20 | -0.18 | 1.383 | 1.779 | 165.90 | 38.2 |
| 9.3 | -0.83 | -2.38 | -1.62 | 0.05 | -0.42 | 0.17 | 5.77 | 4.66 | 4.24 | 0.10 | -0.24 | -0.18 | 1.330 | 1.838 | 173.23 | 40.3 |
| 9.4 | -1.00 | -2.21 | -1.59 | -0.04 | -0.35 | 0.20 | 5.19 | 4.30 | 4.02 | 0.00 | -0.33 | -0.12 | 1.261 | 1.786 | 170.19 | 39.8 |
| 9.5 | -1.11 | -2.12 | -1.65 | -0.03 | -0.25 | 0.17 | 4.95 | 4.07 | 3.76 | 0.04 | -0.46 | -0.19 | 1.211 | 1.759 | 169.34 | 39.9 |
| 9.6 | -1.27 | -2.15 | -1.52 | -0.04 | -0.10 | 0.23 | 4.58 | 3.97 | 3.50 | -0.11 | -0.42 | -0.09 | 1.161 | 1.731 | 168.40 | 39.8 |
| 9.7 | -1.51 | -2.37 | -1.49 | 0.06 | 0.04 | 0.24 | 4.32 | 3.60 | 3.33 | -0.07 | -0.25 | -0.08 | 1.088 | 1.724 | 169.47 | 40.8 |
| 9.8 | -1.42 | -2.21 | -1.39 | 0.03 | -0.09 | 0.30 | 4.06 | 3.23 | 3.19 | -0.01 | -0.15 | -0.07 | 1.049 | 1.665 | 165.40 | 40.1 |
| 9.9 | -1.35 | -2.06 | -1.28 | 0.01 | -0.04 | 0.24 | 3.94 | 2.95 | 3.07 | -0.04 | -0.16 | 0.03 | 1.026 | 1.617 | 162.29 | 39.4 |
| 10.0 | -1.42 | -1.91 | -1.19 | 0.02 | -0.13 | 0.27 | 3.63 | 2.79 | 3.06 | -0.05 | -0.17 | 0.08 | 0.998 | 1.582 | 160.31 | 38.9 |
| 10.1 | -1.28 | -1.78 | -1.21 | 0.09 | -0.08 | 0.22 | 3.31 | 2.63 | 3.01 | -0.07 | -0.22 | 0.13 | 0.970 | 1.538 | 157.41 | 38.3 |
| 10.2 | -1.22 | -1.71 | -1.29 | 0.05 | -0.02 | 0.14 | 3.32 | 2.56 | 2.93 | 0.03 | -0.15 | 0.09 | 0.962 | 1.526 | 157.78 | 38.2 |
| 10.3 | -1.16 | -1.51 | -1.18 | 0.05 | -0.05 | 0.21 | 3.20 | 2.47 | 2.74 | -0.02 | -0.14 | 0.13 | 0.949 | 1.478 | 154.25 | 37.0 |
| 10.4 | -1.24 | -1.46 | -1.20 | 0.04 | -0.04 | 0.17 | 3.06 | 2.40 | 2.65 | 0.05 | -0.09 | 0.19 | 0.922 | 1.466 | 154.51 | 37.3 |
| 10.5 | -1.22 | -1.41 | -1.16 | 0.06 | -0.08 | 0.07 | 3.01 | 2.37 | 2.62 | -0.01 | -0.12 | 0.19 | 0.918 | 1.451 | 154.40 | 36.9 |
| 10.6 | -1.13 | -1.39 | -1.11 | 0.04 | -0.07 | 0.03 | 2.74 | 2.29 | 2.49 | 0.04 | -0.15 | 0.10 | 0.887 | 1.412 | 151.72 | 36.4 |
| 10.7 | -0.92 | -1.29 | -1.03 | -0.04 | -0.03 | 0.11 | 2.74 | 2.17 | 2.44 | 0.07 | -0.11 | 0.11 | 0.894 | 1.371 | 148.66 | 35.0 |
| 10.8 | -0.95 | -1.23 | -1.04 | -0.02 | -0.03 | 0.05 | 2.73 | 2.27 | 2.47 | 0.00 | -0.08 | 0.16 | 0.905 | 1.375 | 150.49 | 34.7 |
| 10.9 | -0.96 | -1.21 | -1.03 | 0.02 | -0.02 | 0.03 | 2.77 | 2.20 | 2.38 | 0.03 | -0.04 | 0.18 | 0.896 | 1.367 | 151.06 | 34.7 |
| 11.0 | -0.95 | -1.28 | -0.97 | -0.03 | -0.13 | -0.02 | 2.62 | 2.04 | 2.37 | 0.07 | -0.06 | 0.16 | 0.868 | 1.350 | 150.54 | 35.0 |
| 11.1 | -0.94 | -1.16 | -1.00 | -0.07 | -0.09 | -0.04 | 2.66 | 1.98 | 2.38 | 0.00 | -0.15 | 0.09 | 0.873 | 1.339 | 150.68 | 34.5 |
| 11.2 | -1.02 | -1.14 | -1.02 | -0.02 | -0.08 | 0.01 | 2.60 | 2.09 | 2.39 | -0.06 | -0.09 | 0.09 | 0.874 | 1.351 | 153.34 | 34.7 |
| 11.3 | -1.02 | -1.15 | -1.15 | 0.05 | -0.11 | -0.01 | 2.51 | 1.93 | 2.32 | -0.03 | -0.14 | 0.10 | 0.839 | 1.345 | 154.02 | 35.7 |
| 11.4 | -1.00 | -1.12 | -1.19 | -0.02 | -0.11 | -0.05 | 2.50 | 1.87 | 2.14 | 0.05 | -0.17 | 0.11 | 0.816 | 1.330 | 153.65 | 36.0 |
| 11.5 | -1.12 | -1.09 | -1.11 | 0.02 | -0.06 | -0.06 | 2.48 | 1.81 | 2.03 | -0.01 | -0.14 | 0.11 | 0.798 | 1.321 | 153.94 | 36.2 |
| 11.6 | -1.16 | -1.06 | -1.15 | 0.00 | -0.08 | -0.07 | 2.36 | 1.74 | 2.06 | 0.04 | -0.20 | 0.07 | 0.780 | 1.316 | 154.75 | 36.6 |
| 11.7 | -1.23 | -1.04 | -1.20 | -0.05 | 0.03 | -0.07 | 2.18 | 1.65 | 1.88 | 0.04 | -0.15 | 0.07 | 0.732 | 1.300 | 154.14 | 37.7 |
| 11.8 | -1.14 | -1.01 | -1.12 | -0.02 | 0.01 | -0.08 | 2.01 | 1.63 | 1.75 | 0.01 | -0.11 | 0.04 | 0.711 | 1.264 | 151.12 | 37.2 |
| 11.9 | -1.03 | -0.97 | -1.07 | -0.04 | -0.01 | -0.05 | 1.94 | 1.51 | 1.74 | 0.02 | -0.11 | 0.05 | 0.703 | 1.232 | 148.56 | 36.5 |
| 12.0 | -0.98 | -0.89 | -1.06 | -0.07 | 0.00 | -0.08 | 1.98 | 1.52 | 1.64 | -0.01 | -0.12 | 0.05 | 0.706 | 1.214 | 147.60 | 35.8 |
| 12.1 | -1.02 | -0.84 | -1.05 | -0.04 | -0.01 | -0.09 | 1.97 | 1.52 | 1.59 | -0.06 | -0.12 | 0.03 | 0.700 | 1.210 | 148.37 | 35.9 |
| 12.2 | -1.03 | -0.84 | -0.96 | 0.01 | -0.02 | -0.08 | 1.86 | 1.43 | 1.49 | -0.06 | -0.13 | 0.02 | 0.673 | 1.183 | 146.24 | 36.0 |
| 12.3 | -1.06 | -0.80 | -0.95 | 0.01 | -0.01 | -0.08 | 1.81 | 1.42 | 1.47 | -0.01 | -0.13 | 0.01 | 0.666 | 1.176 | 146.58 | 36.0 |
| 12.4 | -1.08 | -0.78 | -0.92 | -0.01 | 0.04 | -0.08 | 1.82 | 1.42 | 1.43 | 0.00 | -0.13 | 0.00 | 0.666 | 1.171 | 147.11 | 35.8 |
| 12.5 | -1.13 | -0.78 | -0.91 | 0.01 | 0.04 | -0.09 | 1.63 | 1.40 | 1.35 | -0.02 | -0.10 | -0.04 | 0.630 | 1.157 | 146.60 | 36.9 |
| 12.6 | -1.03 | -0.74 | -0.82 | -0.01 | 0.02 | -0.06 | 1.60 | 1.38 | 1.31 | -0.01 | -0.11 | -0.05 | 0.635 | 1.126 | 143.75 | 35.6 |
| 12.7 | -1.08 | -0.78 | -0.78 | 0.01 | 0.03 | -0.04 | 1.49 | 1.31 | 1.28 | 0.01 | -0.08 | -0.06 | 0.609 | 1.119 | 144.05 | 36.6 |
| 12.8 | -0.99 | -0.73 | -0.74 | 0.01 | 0.01 | -0.04 | 1.34 | 1.29 | 1.25 | 0.01 | -0.09 | -0.06 | 0.596 | 1.085 | 140.73 | 36.0 |
| 12.9 | -0.92 | -0.74 | -0.76 | -0.01 | 0.02 | -0.01 | 1.34 | 1.24 | 1.27 | 0.02 | -0.10 | -0.07 | 0.595 | 1.076 | 140.72 | 35.7 |
| 13.0 | -0.89 | -0.68 | -0.73 | -0.05 | 0.06 | 0.00 | 1.36 | 1.25 | 1.24 | 0.02 | -0.11 | -0.03 | 0.603 | 1.063 | 140.09 | 34.8 |
| 13.1 | -0.90 | -0.73 | -0.74 | -0.03 | 0.06 | 0.02 | 1.27 | 1.22 | 1.17 | -0.04 | -0.07 | -0.02 | 0.576 | 1.060 | 140.76 | 36.1 |
| 13.2 | -0.86 | -0.70 | -0.71 | 0.01 | 0.04 | -0.01 | 1.20 | 1.12 | 1.13 | -0.01 | -0.03 | -0.02 | 0.557 | 1.033 | 138.17 | 36.1 |
| 13.3 | -0.83 | -0.64 | -0.64 | -0.01 | 0.02 | -0.02 | 1.14 | 1.12 | 1.08 | 0.02 | -0.06 | -0.04 | 0.553 | 1.005 | 135.50 | 35.3 |
| 13.4 | -0.85 | -0.66 | -0.65 | -0.04 | 0.03 | -0.01 | 1.11 | 1.06 | 1.10 | 0.00 | -0.08 | -0.04 | 0.541 | 1.005 | 136.48 | 36.0 |
| 13.5 | -0.75 | -0.60 | -0.63 | -0.02 | 0.06 | 0.01 | 1.01 | 1.01 | 1.06 | -0.03 | -0.06 | -0.04 | 0.529 | 0.970 | 132.68 | 35.5 |
| 13.6 | -0.65 | -0.53 | -0.58 | 0.00 | 0.03 | 0.03 | 0.96 | 1.01 | 1.02 | -0.02 | -0.04 | -0.02 | 0.533 | 0.935 | 128.84 | 33.9 |
| 13.7 | -0.64 | -0.54 | -0.60 | -0.02 | 0.03 | 0.00 | 0.98 | 0.99 | 0.98 | 0.00 | -0.05 | -0.01 | 0.526 | 0.934 | 129.66 | 34.3 |
| 13.8 | -0.57 | -0.51 | -0.56 | -0.04 | 0.05 | 0.01 | 0.97 | 0.99 | 0.95 | -0.02 | -0.05 | -0.02 | 0.531 | 0.911 | 127.45 | 33.1 |
| 13.9 | -0.56 | -0.52 | -0.50 | -0.01 | 0.02 | 0.00 | 0.99 | 0.97 | 0.94 | -0.04 | -0.03 | 0.00 | 0.537 | 0.903 | 127.19 | 32.4 |
| 14.0 | -0.56 | -0.50 | -0.51 | 0.01 | 0.04 | 0.01 | 0.97 | 0.92 | 0.92 | -0.04 | -0.03 | -0.03 | 0.525 | 0.894 | 126.86 | 32.8 |
| 14.5 | -0.44 | -0.42 | -0.39 | 0.00 | 0.02 | 0.03 | 0.83 | 0.83 | 0.79 | -0.01 | -0.03 | -0.04 | 0.501 | 0.815 | 119.79 | 31.3 |
| 15.0 | -0.33 | -0.36 | -0.30 | 0.02 | 0.01 | 0.01 | 0.75 | 0.70 | 0.72 | -0.01 | -0.02 | -0.01 | 0.481 | 0.750 | 114.09 | 30.2 |
| 15.5 | -0.25 | -0.26 | -0.22 | 0.01 | 0.01 | 0.01 | 0.63 | 0.62 | 0.63 | 0.00 | -0.03 | 0.00 | 0.464 | 0.675 | 106.11 | 28.6 |
| 16.0 | -0.15 | -0.14 | -0.13 | 0.01 | 0.01 | 0.01 | 0.55 | 0.55 | 0.59 | 0.01 | -0.01 | 0.01 | 0.470 | 0.601 | 97.49 | 25.5 |
| 16.5 | -0.09 | -0.07 | -0.07 | 0.00 | 0.02 | 0.00 | 0.53 | 0.53 | 0.54 | 0.00 | 0.00 | 0.01 | 0.483 | 0.555 | 92.83 | 23.0 |
| 17.0 | -0.04 | -0.02 | -0.04 | 0.00 | 0.00 | 0.00 | 0.47 | 0.49 | 0.47 | 0.01 | -0.02 | 0.00 | 0.471 | 0.506 | 87.15 | 22.1 |
| 17.5 | 0.03 | 0.01 | 0.02 | -0.01 | 0.02 | 0.01 | 0.44 | 0.43 | 0.42 | 0.01 | 0.00 | 0.01 | 0.473 | 0.452 | 80.25 | 20.3 |
| 18.0 | 0.09 | 0.08 | 0.09 | -0.01 | 0.01 | 0.00 | 0.41 | 0.39 | 0.40 | 0.00 | 0.00 | 0.00 | 0.498 | 0.399 | 72.82 | 17.1 |
| 18.5 | 0.13 | 0.10 | 0.12 | 0.00 | 0.00 | -0.01 | 0.38 | 0.35 | 0.36 | 0.00 | 0.00 | 0.00 | 0.500 | 0.367 | 68.80 | 16.1 |
| 19.0 | 0.16 | 0.14 | 0.16 | 0.00 | 0.01 | -0.01 | 0.34 | 0.32 | 0.33 | 0.00 | 0.00 | 0.01 | 0.510 | 0.324 | 62.37 | 14.5 |
| 19.5 | 0.20 | 0.21 | 0.20 | 0.00 | 0.00 | -0.01 | 0.32 | 0.28 | 0.30 | 0.00 | 0.00 | 0.00 | 0.531 | 0.281 | 55.46 | 12.3 |
| 20.0 | 0.24 | 0.25 | 0.23 | 0.01 | 0.00 | 0.00 | 0.29 | 0.27 | 0.27 | 0.00 | -0.01 | 0.00 | 0.550 | 0.250 | 50.69 | 10.7 |
| 20.5 | 0.27 | 0.28 | 0.28 | 0.00 | 0.00 | 0.00 | 0.26 | 0.25 | 0.24 | 0.00 | -0.01 | 0.00 | 0.567 | 0.219 | 45.46 | 9.4 |
| 21.0 | 0.30 | 0.31 | 0.31 | 0.00 | 0.00 | 0.00 | 0.24 | 0.23 | 0.23 | 0.00 | -0.01 | 0.00 | 0.588 | 0.198 | 42.25 | 8.2 |
| 21.5 | 0.33 | 0.34 | 0.34 | 0.00 | 0.01 | 0.00 | 0.23 | 0.22 | 0.21 | 0.00 | -0.01 | 0.00 | 0.608 | 0.179 | 38.91 | 7.1 |
| 22.0 | 0.35 | 0.36 | 0.37 | 0.00 | 0.01 | 0.00 | 0.21 | 0.20 | 0.19 | 0.00 | 0.00 | 0.00 | 0.622 | 0.161 | 35.89 | 6.3 |
| 22.5 | 0.38 | 0.39 | 0.39 | 0.00 | 0.01 | 0.00 | 0.18 | 0.18 | 0.19 | 0.00 | 0.00 | 0.00 | 0.640 | 0.144 | 32.74 | 5.5 |
| 23.0 | 0.42 | 0.42 | 0.41 | 0.00 | 0.00 | 0.00 | 0.16 | 0.16 | 0.16 | 0.00 | 0.00 | 0.00 | 0.657 | 0.124 | 28.99 | 4.8 |
| 23.5 | 0.44 | 0.44 | 0.44 | 0.00 | 0.00 | 0.00 | 0.16 | 0.15 | 0.15 | 0.00 | 0.00 | 0.00 | 0.674 | 0.115 | 27.27 | 4.2 |
| 24.0 | 0.46 | 0.47 | 0.47 | 0.00 | 0.00 | 0.00 | 0.15 | 0.14 | 0.14 | 0.00 | 0.00 | 0.00 | 0.690 | 0.104 | 25.26 | 3.7 |
| 24.5 | 0.48 | 0.48 | 0.48 | 0.00 | 0.00 | 0.00 | 0.13 | 0.13 | 0.13 | 0.00 | 0.00 | 0.00 | 0.701 | 0.094 | 23.46 | 3.4 |
| 25.0 | 0.50 | 0.50 | 0.50 | 0.00 | 0.00 | 0.00 | 0.13 | 0.12 | 0.12 | 0.00 | 0.00 | 0.00 | 0.714 | 0.088 | 22.37 | 3.0 |

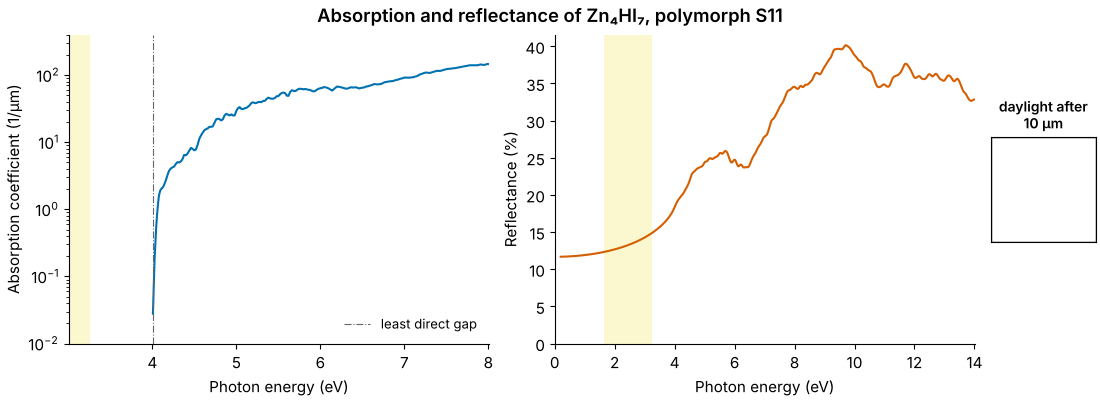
The absorption coefficient of the mean permittivity (left), and the reflectance face on as a mean over polarisations, smoothed by 0.05 eV (middle), moved up by 0.64 eV to HSE06's gap. Yellow marks the visible range. The square is the colour of daylight after 10 µm of the crystal, with no loss to reflection.

Daylight that has passed 10 µm of the crystal has the CIELAB coordinates L* 100, a* 0, b* 0, which is colourless. With no shift it has L* 100, a* 0, b* 0, which is colourless. Daylight and the eye are the CIE's standards, D65 and the observer of 1931. Excitons, which are left out, absorb below the gap, and so could colour it.

These are the most prominent peaks of the mean ε₂ between bands below 14 eV, after smoothing by 0.1 eV. The shares are those of the transitions within 0.25 eV of each, by the shells on which they start and end.

| Energy (eV) | ε₂ | Largest shares |
| --- | --- | --- |
| 7.66 | 7.58 | I p → Zn p 28%, I p → I p 20% and I p → I d 19% |

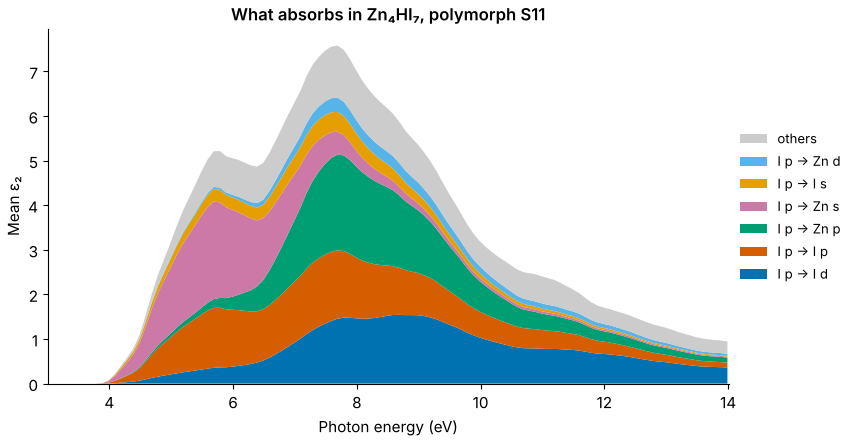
The mean ε₂, moved up by 0.64 eV to HSE06's gap, smoothed by 0.1 eV and split by the shells on which its transitions start and end. The shares are those at the coarser mesh's points, by the states' weights in the atoms' spheres.

#### Energy loss and films

A fast electron loses energy in proportion to −Im(1/ε), which peaks at a plasmon, where ε₁ passes through zero. A peak at which ε₁ stays far from zero comes from transitions between bands, and the main plasmon can lie above the range shown. Local fields, which are left out, move such peaks, and transitions above 30 eV count here only by their static part.

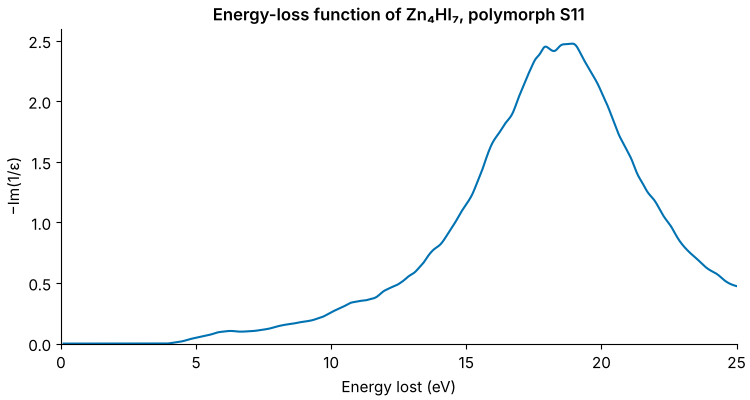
The loss function of the mean permittivity, as fast electrons would see it at small angles, moved up by 0.64 eV to HSE06's gap, smoothed by 0.1 eV.

| Peak (eV) | −Im(1/ε) | ε₁ there | ε₂ there |
| --- | --- | --- | --- |
| 18.92 | 2.48 | 0.15 | 0.34 |

A free-standing film of thickness d passes the share |(1 − r²) e^(iδ) / (1 − r² e^(2iδ))|² of the light, with r = (√ε − 1)/(√ε + 1) and δ = 2π √ε d/λ. The table gives it in %, for the mean permittivity.

| Wavelength (nm) | 50 nm | 200 nm | 1000 nm |
| --- | --- | --- | --- |
| 193 | 2.5 | 0.0 | 0.0 |
| 248 | 14.0 | 0.2 | 0.0 |
| 355 | 58.9 | 55.8 | 99.9 |
| 405 | 56.5 | 79.1 | 99.8 |
| 486 | 59.0 | 76.8 | 90.2 |
| 589 | 64.5 | 60.7 | 84.0 |
| 656 | 68.1 | 72.0 | 62.9 |
| 1064 | 83.2 | 79.2 | 91.3 |
| 1550 | 91.0 | 62.4 | 66.9 |
| 2500 | 96.3 | 69.4 | 66.6 |

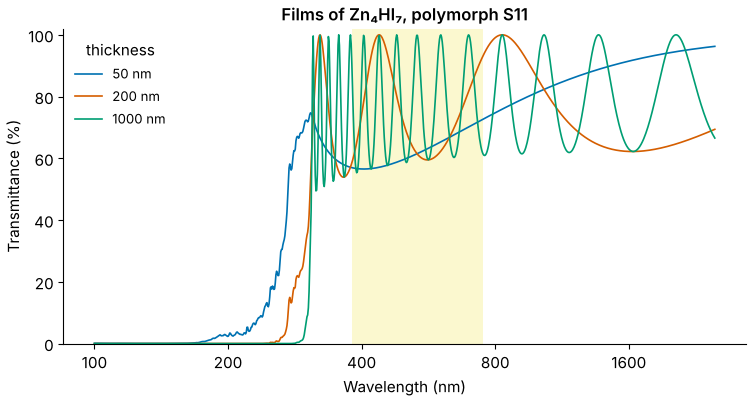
The transmittance of free-standing films of fine grains, with their interference fringes, moved up by 0.64 eV to HSE06's gap. Yellow marks the visible range.

#### Refractive index

Under the gap the principal indices are the roots of the tensor's eigenvalues, and the birefringence is the greatest less the least. The lattice's part, which lowers the index in the infrared, is left out.

| Wavelength (nm) | Least | Middle | Greatest | Mean | Birefringence |
| --- | --- | --- | --- | --- | --- |
| 355 | 2.265 | 2.304 | 2.357 | 2.309 | 0.092 |
| 405 | 2.180 | 2.224 | 2.268 | 2.224 | 0.088 |
| 486 | 2.113 | 2.159 | 2.196 | 2.156 | 0.083 |
| 589 | 2.072 | 2.118 | 2.151 | 2.114 | 0.080 |
| 656 | 2.056 | 2.102 | 2.135 | 2.098 | 0.078 |
| 1064 | 2.020 | 2.065 | 2.094 | 2.060 | 0.075 |
| 1550 | 2.009 | 2.054 | 2.082 | 2.048 | 0.073 |
| 2500 | 2.003 | 2.048 | 2.075 | 2.042 | 0.073 |
| 5000 | 2.000 | 2.045 | 2.072 | 2.039 | 0.073 |

The Abbe number is (n₅₈₉ − 1)/(n₄₈₆ − n₆₅₆) = 1.1138/0.05808 = 19. Infrared phonons and excitons, which are missing, would both lower it.

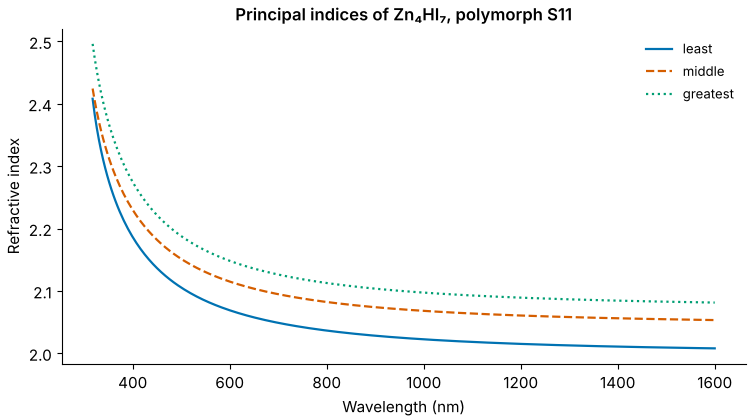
The three principal refractive indices where the crystal doesn't absorb by direct transitions, moved up by 0.64 eV to HSE06's gap. The lattice's part is left out.

Up to 3.00 eV the mean permittivity fits Sellmeier's form n² = 1.9736 + 2.1819 λ²/(λ² − 0.04360), with λ in µm, and misses by 3.4e-04 as a root mean square. From it come the group index, n − λ dn/dλ, and the dispersion of the group velocity, λ³/(2πc²) d²n/dλ². The lattice's part, which turns the dispersion negative in the infrared, is left out.

| Wavelength (nm) | Index | Group index | Dispersion (fs²/mm) |
| --- | --- | --- | --- |
| 486 | 2.156 | 2.437 | 913 |
| 589 | 2.114 | 2.284 | 619 |
| 656 | 2.098 | 2.228 | 514 |
| 1064 | 2.060 | 2.104 | 261 |
| 1550 | 2.048 | 2.068 | 169 |
| 2500 | 2.042 | 2.050 | 101 |

#### Excitons

The gap is indirect, so this is the exciton between the two band edges, and not the one that light makes directly. The band structure's run gave the edges' curvatures along x, y and z, as inverse masses in units of the free electron's: 0.598, 0.735, 0.042 for holes and 0.756, 1.816, 0.619 for electrons. Their means are 0.458 and 1.064, so the reduced mass is μ = 1/(0.458 + 1.064) = 0.657. With the electronic permittivity ε = 4.16, the hydrogen model binds an exciton by 13.606 eV × μ/ε² = 518 meV, at a radius of 0.529 Å × ε/μ = 3.3 Å. That radius is under 8 Å, the least at which the model is trusted here, so the number only says that the exciton is tightly bound.

#### Error bars

Each value was found again from the coarser mesh's spectrum, and with the gap raised by its own error bar. Its error bar is the root of the sum of the two changes' squares. That covers the sampling of the Brillouin zone alone, and not along a₃, where both meshes have the same count. The last column has each value with r²SCAN+rVV10's own gap, and so shows how much it hangs on the functional. Neither covers excitons, local fields or the lattice's motion.

|  | Finer mesh | Coarser mesh | Gap raised by its error bar | ± | With no shift |
| --- | --- | --- | --- | --- | --- |
| Mean electronic permittivity after the shift | 4.155 | 4.157 | 4.152 | 0.003 | 4.456 |
| Least principal permittivity | 3.996 | 3.995 | 3.993 | 0.003 | 4.278 |
| Greatest principal permittivity | 4.291 | 4.291 | 4.288 | 0.003 | 4.610 |
| Mean index at 589 nm | 2.1138 | 2.1145 | 2.1129 | 0.0011 | 2.2153 |
| Birefringence at 589 nm without local fields | 0.0795 | 0.0797 | 0.0795 | 0.0002 | 0.0876 |
| Abbe number | 19.2 | 19.1 | 19.2 | 0.1 | 14.1 |
| Energy at which absorption first reaches 1 per µm (eV) | 4.061 | 4.074 | 4.067 | 0.013 | 3.428 |
| Absorption 0.5 eV above the least direct gap (1/µm) | 7.64 | 8.51 | 7.66 | 0.88 | 6.48 |
| Absorption 1 eV above the least direct gap (1/µm) | 30.29 | 27.84 | 30.25 | 2.45 | 26.31 |
| Reflectance at 589 nm (%) | 12.79 | 12.80 | 12.78 | 0.02 | 14.29 |

The error bar of HSE06's gaps is the 0.0062 eV between its two meshes, and covers the mesh alone.

#### Limits

The shift rests on HSE06. Another hybrid can give another gap, which the error bars don't cover.

The exciton's radius is too small for the hydrogen model, so its binding is only a rough size.

Local fields differ between the axes, so they can change the birefringence by far more than its error bar here. A self-consistent response to a field includes them, and this spectrum doesn't.

```

mean index at 589 nm: 2.119, not 2.114 (0.2% more)
local fields are still left out, and the other values, tables and pictures keep the first bands
wall time: 884 s on 16 CPU cores (Intel(R) Xeon(R) Processor)
```

Further known sources of error: the limited number of empty bands.

## Carrier masses of Zn4HI7 (S11)

The bands are VASP's, in r²SCAN, with a Hubbard U where the polymorph has one.

The values are those of state S11, which stands for the polymorph.

### The bands

The cell, in Å, is the one relaxed in r²SCAN+rVV10, with 24 atoms. Tensors below are in its Cartesian frame, directions in square brackets are the nearest short multiples of its vectors, within 8°, and k-points are fractions of its reciprocal vectors.

```
    5.3244     0.0031    -0.0015
   -2.5693     7.0062     0.0002
   -2.3405    -1.5600    21.9189
```

The density was found in r²SCAN without spin–orbit coupling, in VASP, with plane waves to 500 eV on a 5×4×2 mesh. rVV10, which serves the forces, is left out.

VASP printed these iterations, with the energy, its change and the residuals:

```
       N       E                     dE             d eps       ncg     rms          rms(c)
DAV:   1    -0.436233378274E+03   -0.43623E+03   -0.46653E+00  8340   0.176E+01    0.465E+00
DAV:   2    -0.436174816330E+03    0.58562E-01   -0.51300E-01  8520   0.142E+01    0.296E+00
DAV:   3    -0.436178754453E+03   -0.39381E-02   -0.15885E-01  8130   0.472E+00    0.574E-01
DAV:   4    -0.436179588673E+03   -0.83422E-03   -0.36000E-02  8040   0.447E+00    0.282E-01
DAV:   5    -0.436179775773E+03   -0.18710E-03   -0.51561E-03  8350   0.131E+00    0.295E-01
DAV:   6    -0.436179846981E+03   -0.71208E-04   -0.11861E-03  6720   0.582E-01    0.229E-01
DAV:   7    -0.436179816733E+03    0.30248E-04   -0.57343E-04  6680   0.836E-01    0.479E-02
DAV:   8    -0.436179889822E+03   -0.73089E-04   -0.57177E-04  6940   0.381E-01    0.461E-02
DAV:   9    -0.436179895685E+03   -0.58631E-05   -0.92015E-05  4440   0.117E-01    0.293E-02
DAV:  10    -0.436179891741E+03    0.39432E-05   -0.29655E-05  3740   0.861E-02
   1 F= -.43617989E+03 E0= -.43617989E+03  d E =-.157055E-13
```

Transport needs the bands' slopes within a few kT of each edge, which a uniform mesh smooths over where a valley is narrow. So the levels were found on an 8×6×2 mesh, and its spacing was then halved, up to three times, wherever a band bends sharply near an edge. That gave 126 distinct k-points, 52 of them on the uniform mesh. 18 valence and 8 conduction bands come within 1.2 eV of the edges, and BoltzTraP2 fitted each by a Fourier series that reaches 81 Å in real space. The density, the levels and the fit took 1024 s on 60 CPUs (Intel Xeon).

These are the levels in eV that VASP returned at those k-points, beginning with the nearest to either edge. V1 is the highest valence level and C1 the lowest conduction level.

| k | V3 | V2 | V1 | C1 | C2 | C3 |
| --- | --- | --- | --- | --- | --- | --- |
| (0, 0.5, 0) | 0.9722 | 1.0050 | 1.0931 | 4.7610 | 4.8819 | 5.2005 |
| (0, 0, 0.5) | 1.1749 | 1.2808 | 1.3778 | 4.7790 | 5.1732 | 5.3524 |
| (0, 0, 0.25) | 1.1774 | 1.2799 | 1.3772 | 4.8060 | 5.1137 | 5.3691 |
| (0, 0, 0) | 1.1800 | 1.2790 | 1.3767 | 4.8431 | 5.0512 | 5.3704 |
| (0.062, −0.083, 0) | 1.1740 | 1.2490 | 1.3739 | 4.8505 | 5.0545 | 5.3538 |
| (0.062, −0.083, −0.25) | 1.1854 | 1.2487 | 1.3733 | 4.7994 | 5.1321 | 5.3492 |
| (0.062, −0.083, 0.25) | 1.1681 | 1.2458 | 1.3729 | 4.8391 | 5.0777 | 5.3604 |
| (0.062, −0.083, 0.5) | 1.1802 | 1.2453 | 1.3723 | 4.7930 | 5.1530 | 5.3454 |
| (0.125, −0.167, 0) | 1.1614 | 1.2063 | 1.3694 | 4.8475 | 5.1013 | 5.3200 |
| (0, 0.5, 0.25) | 0.9667 | 1.0113 | 1.0948 | 4.7711 | 4.8929 | 5.1095 |
| (0.125, −0.167, 0.5) | 1.1600 | 1.2025 | 1.3645 | 4.8089 | 5.1566 | 5.3138 |
| (0, 0.083, −0.25) | 1.1596 | 1.2473 | 1.3627 | 4.8511 | 5.0942 | 5.3615 |
| (0, 0.083, 0.5) | 1.1667 | 1.2468 | 1.3626 | 4.8144 | 5.1655 | 5.3428 |
| (0.062, 0, −0.25) | 1.1766 | 1.2661 | 1.3626 | 4.8157 | 5.1186 | 5.3904 |
| (0.062, 0, 0.5) | 1.1747 | 1.2665 | 1.3610 | 4.7970 | 5.1740 | 5.3549 |
| (0.062, 0, 0) | 1.1741 | 1.2649 | 1.3608 | 4.8642 | 5.0483 | 5.3885 |
| (0, 0.083, 0) | 1.1728 | 1.2481 | 1.3606 | 4.8730 | 5.0632 | 5.3316 |
| (0, 0.083, 0.25) | 1.1792 | 1.2474 | 1.3605 | 4.8285 | 5.1401 | 5.3276 |
| (0.062, 0, 0.25) | 1.1721 | 1.2653 | 1.3592 | 4.8343 | 5.1068 | 5.3702 |
| (0, 0.5, 0.5) | 0.9623 | 1.0168 | 1.0965 | 4.7802 | 4.9150 | 5.0462 |
| (0.062, 0.5, 0) | 0.9781 | 1.0281 | 1.0945 | 4.7835 | 4.8806 | 5.1966 |
| (0.062, 0.5, −0.25) | 0.9794 | 1.0318 | 1.0941 | 4.7846 | 4.8858 | 5.1504 |
| (0.25, −0.333, 0) | 1.0785 | 1.2106 | 1.3491 | 4.8732 | 5.1526 | 5.2653 |
| (0.25, −0.333, 0.5) | 1.0610 | 1.2108 | 1.3490 | 4.8515 | 5.1549 | 5.3395 |
| (0.062, 0.417, 0) | 0.9633 | 1.0246 | 1.1097 | 4.7909 | 4.9111 | 5.2183 |
| (0, 0.417, 0.25) | 1.0031 | 1.0302 | 1.1151 | 4.7966 | 4.9157 | 5.1479 |
| (0.062, 0.5, 0.5) | 0.9688 | 1.0376 | 1.0953 | 4.7978 | 4.9116 | 5.0637 |
| (0.062, 0.5, 0.25) | 0.9647 | 1.0341 | 1.0958 | 4.7982 | 4.8990 | 5.0905 |
| (0, 0.417, 0) | 0.9741 | 1.0400 | 1.1155 | 4.7986 | 4.8969 | 5.1970 |
| (0.062, 0.417, 0.25) | 0.9836 | 1.0190 | 1.1084 | 4.7999 | 4.9327 | 5.1208 |
| (0.125, 0, 0) | 1.1539 | 1.2302 | 1.3332 | 4.9042 | 5.0761 | 5.4036 |
| (0.062, 0.417, −0.25) | 0.9619 | 1.0317 | 1.1074 | 4.8065 | 4.9064 | 5.1362 |
| (0.125, 0, 0.5) | 1.1584 | 1.2334 | 1.3324 | 4.8413 | 5.1982 | 5.3524 |
| (0.438, −0.417, −0.25) | 1.1064 | 1.1454 | 1.3292 | 4.8984 | 5.1895 | 5.3967 |
| (0.375, −0.333, 0.5) | 1.1068 | 1.1465 | 1.3291 | 4.9034 | 5.1733 | 5.3681 |
| (0.438, −0.417, 0) | 1.0991 | 1.1333 | 1.3288 | 4.9118 | 5.1785 | 5.3564 |
| (0.375, −0.333, 0) | 1.1046 | 1.1539 | 1.3281 | 4.9343 | 5.1436 | 5.3354 |
| (0.5, 0.5, 0) | 1.0900 | 1.1350 | 1.3267 | 4.8959 | 5.1938 | 5.4062 |
| (0.5, 0.5, 0.25) | 1.1014 | 1.1455 | 1.3267 | 4.8921 | 5.1684 | 5.3765 |
| (0.5, 0.5, 0.5) | 1.1105 | 1.1561 | 1.3266 | 4.8880 | 5.1481 | 5.3699 |
| (0.438, −0.417, 0.5) | 1.1130 | 1.1501 | 1.3266 | 4.8998 | 5.1452 | 5.3688 |
| (0.438, −0.417, 0.25) | 1.1039 | 1.1411 | 1.3261 | 4.9148 | 5.1303 | 5.3533 |
| (0.438, 0.5, −0.25) | 1.1120 | 1.1533 | 1.3259 | 4.9177 | 5.1530 | 5.3676 |
| (0.438, 0.5, 0) | 1.0979 | 1.1436 | 1.3257 | 4.9140 | 5.1844 | 5.3822 |
| (0, 0.417, 0.5) | 0.9961 | 1.0429 | 1.1160 | 4.8140 | 4.9297 | 5.0736 |
| (0.062, 0.417, 0.5) | 0.9767 | 1.0288 | 1.1061 | 4.8147 | 4.9372 | 5.0678 |
| (0.25, −0.167, 0.5) | 1.1044 | 1.1914 | 1.3239 | 4.8539 | 5.2443 | 5.3751 |
| (0.438, 0.5, 0.5) | 1.1149 | 1.1579 | 1.3225 | 4.9101 | 5.1423 | 5.3513 |
| (0.438, 0.5, 0.25) | 1.0983 | 1.1508 | 1.3224 | 4.9069 | 5.1695 | 5.3499 |
| (0, 0.167, 0.5) | 1.1323 | 1.1847 | 1.3193 | 4.8826 | 5.1643 | 5.2834 |
| (0, 0.417, −0.25) | 0.9793 | 1.0488 | 1.1164 | 4.8203 | 4.8976 | 5.1130 |
| (0.375, 0.5, 0) | 1.1025 | 1.1789 | 1.3181 | 4.9532 | 5.1618 | 5.3251 |
| (0, 0.167, 0) | 1.1329 | 1.1945 | 1.3163 | 4.9172 | 5.1113 | 5.2357 |
| (0.062, −0.417, −0.25) | 1.0218 | 1.0775 | 1.1379 | 4.8232 | 4.9047 | 5.1913 |
| (0.375, 0.5, 0.5) | 1.1046 | 1.1665 | 1.3152 | 4.9592 | 5.1267 | 5.2990 |
| (0.5, 0.417, 0.5) | 1.1103 | 1.1614 | 1.3149 | 4.9179 | 5.1846 | 5.3672 |
| (0.5, 0.417, 0.25) | 1.0916 | 1.1455 | 1.3146 | 4.9171 | 5.2262 | 5.3921 |
| (0.25, −0.167, 0) | 1.1007 | 1.2158 | 1.3145 | 4.8757 | 5.2082 | 5.3557 |
| (0.5, 0.417, −0.25) | 1.1113 | 1.1558 | 1.3145 | 4.9386 | 5.1638 | 5.3520 |
| (0.5, 0.417, 0) | 1.0928 | 1.1393 | 1.3142 | 4.9359 | 5.2097 | 5.3607 |
| (0.125, 0.417, 0) | 0.9600 | 1.0435 | 1.1139 | 4.8266 | 4.9263 | 5.2278 |
| (0.062, −0.417, 0.5) | 1.0171 | 1.0808 | 1.1410 | 4.8310 | 4.9329 | 5.1080 |
| (0.062, −0.417, 0) | 0.9910 | 1.0869 | 1.1377 | 4.8319 | 4.9006 | 5.1787 |
| (0.125, 0.417, −0.25) | 0.9542 | 1.0449 | 1.1087 | 4.8337 | 4.9196 | 5.1828 |
| (0.125, 0.5, −0.25) | 1.0028 | 1.0894 | 1.1196 | 4.8359 | 4.8892 | 5.2158 |
| (0.5, 0, 0) | 1.0768 | 1.1781 | 1.2411 | 4.8372 | 5.2279 | 5.4364 |
| (0.125, 0.5, 0) | 0.9928 | 1.0904 | 1.1215 | 4.8378 | 4.8993 | 5.1844 |
| (0.125, −0.333, 0.5) | 1.0842 | 1.1376 | 1.2970 | 4.8379 | 5.0887 | 5.2118 |
| (0.125, 0.5, 0.5) | 0.9893 | 1.0857 | 1.1229 | 4.8407 | 4.9195 | 5.1174 |
| (0.125, −0.417, −0.25) | 1.0416 | 1.1072 | 1.2135 | 4.8407 | 4.9508 | 5.2293 |
| (0.125, −0.417, 0.5) | 1.0375 | 1.1059 | 1.2154 | 4.8409 | 4.9773 | 5.1696 |
| (0.062, −0.417, 0.25) | 0.9945 | 1.0884 | 1.1410 | 4.8411 | 4.9273 | 5.0988 |
| (0.125, −0.333, 0) | 1.0530 | 1.1462 | 1.2979 | 4.8566 | 5.0895 | 5.1620 |
| (0.125, 0.417, 0.25) | 0.9668 | 1.0429 | 1.1114 | 4.8413 | 4.9484 | 5.1161 |
| (0.125, 0.5, 0.25) | 0.9677 | 1.0868 | 1.1246 | 4.8429 | 4.9357 | 5.0898 |
| (0.125, −0.417, 0) | 1.0139 | 1.1115 | 1.2148 | 4.8478 | 4.9716 | 5.1642 |
| (0.125, −0.417, 0.25) | 1.0098 | 1.1101 | 1.2166 | 4.8483 | 5.0137 | 5.1015 |
| (0.125, 0.417, 0.5) | 0.9634 | 1.0449 | 1.1059 | 4.8485 | 4.9431 | 5.0982 |
| (0.125, 0.167, 0.5) | 1.0665 | 1.1492 | 1.2898 | 4.9835 | 5.2088 | 5.2599 |
| (0.125, 0.167, 0) | 1.0623 | 1.1419 | 1.2869 | 4.9893 | 5.1896 | 5.2474 |
| (0.5, 0.333, 0.5) | 1.1016 | 1.1712 | 1.2861 | 5.0007 | 5.2586 | 5.3499 |
| (0.25, 0, 0.5) | 1.0753 | 1.2163 | 1.2841 | 4.9887 | 5.2134 | 5.3761 |
| (0.5, 0.333, 0) | 1.1034 | 1.1518 | 1.2812 | 5.0430 | 5.2416 | 5.2833 |
| (0.25, 0.167, 0.5) | 1.0323 | 1.1391 | 1.2781 | 5.0804 | 5.1872 | 5.2892 |
| (0.375, −0.167, 0) | 1.1194 | 1.1478 | 1.2775 | 5.0473 | 5.2208 | 5.3018 |
| (0.25, 0.5, 0) | 1.0652 | 1.1436 | 1.2771 | 4.9314 | 5.0922 | 5.1933 |
| (0.5, 0, 0.25) | 1.0945 | 1.1735 | 1.2289 | 4.8627 | 5.1927 | 5.4125 |
| (0.25, 0.5, 0.5) | 1.0373 | 1.1427 | 1.2761 | 4.9282 | 5.0643 | 5.2575 |
| (0.375, −0.167, 0.5) | 1.1150 | 1.1579 | 1.2748 | 5.0232 | 5.2429 | 5.3207 |
| (0.438, 0.083, 0) | 1.0959 | 1.1752 | 1.2333 | 4.8673 | 5.2529 | 5.4126 |
| (0.438, 0, 0) | 1.0863 | 1.1625 | 1.2444 | 4.8689 | 5.2415 | 5.4162 |
| (0, 0.333, 0) | 1.0164 | 1.1007 | 1.1751 | 4.8697 | 4.9684 | 5.2014 |
| (0.25, 0, 0) | 1.0892 | 1.2169 | 1.2686 | 4.9984 | 5.2486 | 5.3092 |
| (0.25, 0.167, 0) | 1.0162 | 1.1455 | 1.2677 | 5.0674 | 5.1839 | 5.3126 |
| (0.125, 0.333, 0) | 0.9695 | 1.0524 | 1.1613 | 4.8765 | 4.9897 | 5.2588 |
| (0, 0.333, 0.5) | 1.0430 | 1.0890 | 1.1767 | 4.8770 | 4.9999 | 5.1372 |
| (0.5, 0.083, 0) | 1.0990 | 1.1777 | 1.2376 | 4.8784 | 5.2611 | 5.4116 |
| (0.188, 0.5, 0.25) | 1.0054 | 1.1088 | 1.2123 | 4.8809 | 5.0219 | 5.1221 |
| (0.188, 0.5, 0.5) | 1.0154 | 1.1063 | 1.2111 | 4.8828 | 4.9748 | 5.2042 |
| (0.188, 0.5, 0) | 1.0267 | 1.1115 | 1.2103 | 4.8835 | 4.9840 | 5.1786 |
| (0.188, 0.5, −0.25) | 1.0322 | 1.1091 | 1.2091 | 4.8867 | 4.9519 | 5.2620 |
| (0.438, 0.083, 0.25) | 1.1301 | 1.1589 | 1.2194 | 4.8891 | 5.1951 | 5.4032 |
| (0.438, 0, 0.25) | 1.1151 | 1.1585 | 1.2247 | 4.8894 | 5.1884 | 5.4062 |
| (0.375, 0.333, 0) | 1.0662 | 1.1792 | 1.2469 | 5.0601 | 5.2048 | 5.3047 |
| (0.375, 0, 0) | 1.0858 | 1.1616 | 1.2461 | 4.9528 | 5.2530 | 5.3691 |
| (0.5, 0, 0.5) | 1.1238 | 1.1634 | 1.2139 | 4.8938 | 5.1526 | 5.4034 |
| (0.188, 0.417, 0) | 1.0008 | 1.0999 | 1.1418 | 4.8948 | 4.9640 | 5.2195 |
| (0.438, 0, −0.25) | 1.0972 | 1.1632 | 1.2406 | 4.8970 | 5.2173 | 5.3686 |
| (0.375, 0.333, 0.5) | 1.0613 | 1.1855 | 1.2420 | 5.0716 | 5.2181 | 5.2869 |
| (0.375, 0.167, 0.5) | 1.0497 | 1.1836 | 1.2396 | 5.0157 | 5.1448 | 5.3434 |
| (0.188, 0.417, 0.25) | 0.9908 | 1.0965 | 1.1427 | 4.8999 | 4.9914 | 5.1394 |
| (0.438, 0.083, −0.25) | 1.0667 | 1.1843 | 1.2384 | 4.9005 | 5.2119 | 5.3916 |
| (0.188, 0.417, −0.25) | 1.0011 | 1.0934 | 1.1395 | 4.9027 | 4.9454 | 5.2491 |
| (0.5, 0.083, −0.25) | 1.0659 | 1.1835 | 1.2363 | 4.9055 | 5.2154 | 5.3898 |
| (0.5, 0.083, 0.25) | 1.1366 | 1.1648 | 1.2156 | 4.9048 | 5.2225 | 5.3700 |
| (0.188, 0.417, 0.5) | 0.9873 | 1.0889 | 1.1406 | 4.9079 | 4.9654 | 5.1683 |
| (0.375, 0, 0.5) | 1.1137 | 1.1811 | 1.2307 | 5.0035 | 5.1642 | 5.3141 |
| (0.125, 0.333, 0.5) | 0.9921 | 1.0514 | 1.1569 | 4.9102 | 4.9981 | 5.1294 |
| (0.5, 0.167, 0) | 1.1275 | 1.1791 | 1.2280 | 4.9871 | 5.3128 | 5.3531 |
| (0.5, 0.167, 0.5) | 1.0719 | 1.1870 | 1.2277 | 5.0600 | 5.2038 | 5.2848 |
| (0.375, 0.167, 0) | 1.0874 | 1.1808 | 1.2264 | 4.9430 | 5.2839 | 5.3447 |
| (0.438, 0.083, 0.5) | 1.0868 | 1.1820 | 1.2241 | 4.9305 | 5.1504 | 5.3885 |
| (0.438, 0, 0.5) | 1.1275 | 1.1621 | 1.2175 | 4.9237 | 5.1575 | 5.3751 |
| (0.5, 0.083, 0.5) | 1.1081 | 1.1774 | 1.2144 | 4.9391 | 5.1718 | 5.3647 |
| (0.25, 0.333, 0.5) | 1.0074 | 1.1155 | 1.1897 | 4.9963 | 5.0650 | 5.2409 |
| (0.25, 0.333, 0) | 1.0043 | 1.1229 | 1.1894 | 4.9801 | 5.0710 | 5.2773 |

BoltzTraP2 returned 1.3778 eV for the valence band's top and 4.7613 eV for the conduction band's bottom. Their difference is a gap of 3.383 eV, against 3.352 eV in the run that relaxed the cell, which had rVV10 and other settings. A semilocal gap is too narrow, and a hybrid functional widens it by mixing in exact exchange. In separate runs in our DFT code, the dielectric-dependent hybrid of r²SCAN made this state's gap 1.605 eV wider than r²SCAN did, so for transport the two sides were moved that much further apart. That matters only for carriers that heat excites across it, and leaves the masses as they are.

A series can swing between its points, so 32 further k-points beside the edges were calculated and kept out of the fit:

| k | V1 calculated | V1 fitted | C1 calculated | C1 fitted |
| --- | --- | --- | --- | --- |
| (0.004, −0.012, −0.022) | 1.3765 | 1.3765 | 4.8426 | 4.8428 |
| (−0.02, −0.009, 0.056) | 1.3741 | 1.3739 | 4.8431 | 4.8438 |
| (−0.012, 0.032, −0.141) | 1.3760 | 1.3762 | 4.8369 | 4.8372 |
| (−0.051, 0.059, 0.114) | 1.3747 | 1.3746 | 4.8250 | 4.8276 |
| (0.004, −0.012, 0.478) | 1.3777 | 1.3777 | 4.7800 | 4.7801 |
| (−0.02, −0.009, −0.444) | 1.3745 | 1.3744 | 4.7849 | 4.7850 |
| (−0.012, 0.032, 0.359) | 1.3767 | 1.3765 | 4.7870 | 4.7851 |
| (−0.051, 0.059, −0.387) | 1.3732 | 1.3736 | 4.8018 | 4.8041 |
| (0.004, 0.488, −0.022) | 1.0935 | 1.0935 | 4.7618 | 4.7619 |
| (−0.02, 0.491, 0.056) | 1.0936 | 1.0937 | 4.7642 | 4.7640 |
| (−0.012, −0.468, −0.141) | 1.0960 | 1.0963 | 4.7671 | 4.7665 |
| (−0.051, −0.441, 0.114) | 1.1010 | 1.1003 | 4.7807 | 4.7814 |
| (0.004, 0.488, 0.478) | 1.0967 | 1.0967 | 4.7806 | 4.7806 |
| (−0.02, 0.491, −0.444) | 1.0969 | 1.0966 | 4.7838 | 4.7841 |
| (−0.012, −0.468, 0.359) | 1.0983 | 1.0979 | 4.7839 | 4.7849 |
| (−0.051, −0.441, −0.387) | 1.1000 | 1.0996 | 4.7954 | 4.7952 |
| (0.129, −0.178, −0.022) | 1.3688 | 1.3686 | 4.8451 | 4.8459 |
| (0.105, −0.175, 0.056) | 1.3690 | 1.3668 | 4.8596 | 4.8584 |
| (0.113, −0.135, −0.141) | 1.3666 | 1.3700 | 4.8241 | 4.8288 |
| (0.074, −0.108, 0.114) | 1.3730 | 1.3725 | 4.8635 | 4.8583 |
| (0.129, −0.178, 0.478) | 1.3648 | 1.3637 | 4.8125 | 4.8126 |
| (0.105, −0.175, −0.444) | 1.3651 | 1.3625 | 4.8128 | 4.8147 |
| (0.113, −0.135, 0.359) | 1.3670 | 1.3663 | 4.8236 | 4.8214 |
| (0.074, −0.108, −0.387) | 1.3710 | 1.3706 | 4.7941 | 4.7936 |
| (0.254, −0.345, −0.022) | 1.3474 | 1.3481 | 4.8763 | 4.8775 |
| (0.23, −0.342, 0.056) | 1.3509 | 1.3494 | 4.8705 | 4.8689 |
| (0.238, −0.302, −0.141) | 1.3487 | 1.3518 | 4.8545 | 4.8557 |
| (0.199, −0.274, 0.114) | 1.3619 | 1.3567 | 4.8488 | 4.8458 |
| (−0.496, −0.012, −0.022) | 1.2406 | 1.2407 | 4.8380 | 4.8379 |
| (0.48, −0.009, 0.056) | 1.2405 | 1.2406 | 4.8434 | 4.8428 |
| (0.488, 0.032, −0.141) | 1.2396 | 1.2404 | 4.8511 | 4.8508 |
| (0.449, 0.059, 0.114) | 1.2292 | 1.2291 | 4.8581 | 4.8565 |

Over all the bands, weighted by how near each level is to its edge, the root mean square miss is 1.9 meV. The series doesn't overshoot the calculated edges.

### Valleys and band edges

A valley is a minimum of a band's distance from the gap. Minima with a barrier of under 15 meV between them count as one valley, which is placed at a point of symmetry if it holds one, and its depth is that of its lowest point. These lie within 0.3 eV of their edge. Copies are those that symmetry makes, less any that are joined in that way, and more copies or bands hold more carriers at the same energy.

| Carriers | k | Depth (eV) | Copies | Bands |
| --- | --- | --- | --- | --- |
| holes | (0, 0, 0.5) | 0.000 | 1 | 1 |
| holes | (0, 0, 0.5) | 0.097 | 1 | 1 |
| holes | (−0.431, −0.2, 0.333) | 0.175 | 2 | 1 |
| holes | (0, 0, 0) | 0.192 | 1 | 1 |
| holes | (0.5, 0, 0.5) | 0.239 | 1 | 1 |
| holes | (0, 0, 0.5) | 0.296 | 1 | 1 |
| electrons | (0, 0.5, 0) | 0.000 | 1 | 1 |
| electrons | (0, 0, 0.5) | 0.018 | 1 | 1 |
| electrons | (0.5, 0, 0) | 0.076 | 1 | 1 |
| electrons | (0, 0.5, 0) | 0.115 | 1 | 1 |
| electrons | (0, 0, 0) | 0.282 | 1 | 1 |
| electrons | (0, 0.5, 0.5) | 0.285 | 1 | 1 |

The highest valence band is 0.28 eV wide among the calculated points, and the lowest conduction band 0.32 eV.

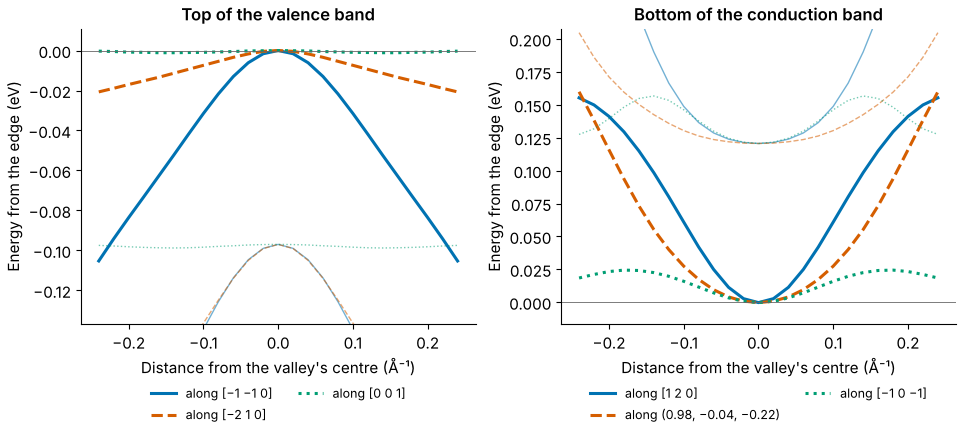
The interpolated bands of Zn4HI7 (S11) near each edge, in r²SCAN, along the three principal axes of that side's conductivity. Thick lines are the band at the edge, and thin ones any of the next three that come into view. The two panels have their own scales.

The band at the holes' edge, in eV from that edge, through k = (0, 0, 0.5):

| Distance (Å⁻¹) | Along [−1 −1 0] | Along [−2 1 0] | Along [0 0 1] |
| --- | --- | --- | --- |
| −0.24 | −0.1053 | −0.0207 | −0.0003 |
| −0.22 | −0.0942 | −0.0189 | −0.0005 |
| −0.20 | −0.0836 | −0.0170 | −0.0008 |
| −0.18 | −0.0733 | −0.0152 | −0.0009 |
| −0.16 | −0.0629 | −0.0134 | −0.0011 |
| −0.14 | −0.0525 | −0.0114 | −0.0011 |
| −0.12 | −0.0419 | −0.0094 | −0.0010 |
| −0.10 | −0.0315 | −0.0074 | −0.0009 |
| −0.08 | −0.0217 | −0.0054 | −0.0007 |
| −0.06 | −0.0130 | −0.0034 | −0.0005 |
| −0.04 | −0.0061 | −0.0017 | −0.0002 |
| −0.02 | −0.0016 | −0.0004 | −0.0001 |
| 0.00 | 0.0000 | 0.0000 | 0.0000 |
| 0.02 | −0.0016 | −0.0004 | −0.0001 |
| 0.04 | −0.0061 | −0.0017 | −0.0002 |
| 0.06 | −0.0130 | −0.0034 | −0.0005 |
| 0.08 | −0.0217 | −0.0054 | −0.0007 |
| 0.10 | −0.0315 | −0.0074 | −0.0009 |
| 0.12 | −0.0419 | −0.0094 | −0.0010 |
| 0.14 | −0.0525 | −0.0114 | −0.0011 |
| 0.16 | −0.0629 | −0.0134 | −0.0011 |
| 0.18 | −0.0733 | −0.0152 | −0.0009 |
| 0.20 | −0.0836 | −0.0170 | −0.0008 |
| 0.22 | −0.0942 | −0.0189 | −0.0005 |
| 0.24 | −0.1053 | −0.0207 | −0.0003 |

Its rise is its mean move away from the gap at ±0.04 Å⁻¹, and a parabola has m/mₑ = 3.81 eV Å² × k² over that rise. These masses are the fitted series' at this one point, and the next section's average over all the warm carriers. A rise that is smaller than the fit's miss of 1.9 meV gives only a rough one.

| Along | Rise (meV) | Mass (mₑ) |
| --- | --- | --- |
| [−1 −1 0] | 6.10 | 1.0 |
| [−2 1 0] | 1.70 | 3.6 |
| [0 0 1] | 0.20 | flat |

The band at the electrons' edge, in eV from that edge, through k = (0, 0.5, 0):

| Distance (Å⁻¹) | Along [1 2 0] | Along (0.98, −0.04, −0.22) | Along [−1 0 −1] |
| --- | --- | --- | --- |
| −0.24 | 0.1553 | 0.1599 | 0.0184 |
| −0.22 | 0.1499 | 0.1382 | 0.0211 |
| −0.20 | 0.1412 | 0.1158 | 0.0233 |
| −0.18 | 0.1295 | 0.0937 | 0.0244 |
| −0.16 | 0.1150 | 0.0732 | 0.0241 |
| −0.14 | 0.0984 | 0.0552 | 0.0225 |
| −0.12 | 0.0801 | 0.0400 | 0.0197 |
| −0.10 | 0.0609 | 0.0274 | 0.0159 |
| −0.08 | 0.0419 | 0.0173 | 0.0115 |
| −0.06 | 0.0249 | 0.0095 | 0.0071 |
| −0.04 | 0.0113 | 0.0040 | 0.0033 |
| −0.02 | 0.0027 | 0.0008 | 0.0007 |
| 0.00 | −0.0003 | −0.0003 | −0.0003 |
| 0.02 | 0.0027 | 0.0008 | 0.0007 |
| 0.04 | 0.0113 | 0.0040 | 0.0033 |
| 0.06 | 0.0249 | 0.0095 | 0.0071 |
| 0.08 | 0.0419 | 0.0173 | 0.0115 |
| 0.10 | 0.0609 | 0.0274 | 0.0159 |
| 0.12 | 0.0801 | 0.0400 | 0.0197 |
| 0.14 | 0.0984 | 0.0552 | 0.0225 |
| 0.16 | 0.1150 | 0.0732 | 0.0241 |
| 0.18 | 0.1295 | 0.0937 | 0.0244 |
| 0.20 | 0.1412 | 0.1158 | 0.0233 |
| 0.22 | 0.1499 | 0.1382 | 0.0211 |
| 0.24 | 0.1553 | 0.1599 | 0.0184 |

Its rises and masses are found in the same way.

| Along | Rise (meV) | Mass (mₑ) |
| --- | --- | --- |
| [1 2 0] | 11.60 | 0.53 |
| (0.98, −0.04, −0.22) | 4.30 | 1.4 |
| [−1 0 −1] | 3.60 | 1.7 |

### Effective masses

The mass that counts for conduction averages over every valley and band that the carriers occupy. With one time τ between collisions, σ = ne²τ/m, so the calculated σ/τ and n give the tensor 1/m without any knowledge of τ.

For holes at 300 K, BoltzTraP2 returned these densities and conductivities, with σ/τ in 10¹⁶ S/(m s):

| Fermi level into the band (eV) | Holes per cm³ | xx | xy | xz | yy | yz | zz |
| --- | --- | --- | --- | --- | --- | --- | --- |
| −0.260 | 1.01×10¹⁶ | 0.0049 | 0.0064 | 0.0000 | 0.0148 | 0.0000 | 0.0001 |
| −0.240 | 2.19×10¹⁶ | 0.0106 | 0.0139 | 0.0000 | 0.0321 | 0.0000 | 0.0003 |
| −0.220 | 4.75×10¹⁶ | 0.0230 | 0.0301 | 0.0000 | 0.0697 | 0.0001 | 0.0006 |
| −0.200 | 1.03×10¹⁷ | 0.0499 | 0.0653 | 0.0001 | 0.1511 | 0.0002 | 0.0013 |
| −0.180 | 2.23×10¹⁷ | 0.1080 | 0.1414 | 0.0001 | 0.3274 | 0.0004 | 0.0028 |
| −0.160 | 4.83×10¹⁷ | 0.2341 | 0.3064 | 0.0003 | 0.7094 | 0.0009 | 0.0060 |
| −0.140 | 1.05×10¹⁸ | 0.5066 | 0.6633 | 0.0006 | 1.5361 | 0.0021 | 0.0131 |
| −0.120 | 2.26×10¹⁸ | 1.0949 | 1.4335 | 0.0013 | 3.3218 | 0.0044 | 0.0283 |
| −0.100 | 4.89×10¹⁸ | 2.3582 | 3.0879 | 0.0029 | 7.1636 | 0.0096 | 0.0611 |
| −0.080 | 1.05×10¹⁹ | 5.0419 | 6.6042 | 0.0061 | 15.3583 | 0.0204 | 0.1310 |
| −0.060 | 2.23×10¹⁹ | 10.6169 | 13.9163 | 0.0125 | 32.5296 | 0.0428 | 0.2778 |
| −0.040 | 4.65×10¹⁹ | 21.6916 | 28.4668 | 0.0237 | 67.2532 | 0.0871 | 0.5757 |
| −0.020 | 9.33×10¹⁹ | 41.9477 | 55.1342 | 0.0384 | 133.0230 | 0.1674 | 1.1481 |

Between those rows, the 1.0×10¹⁷ holes per cm³ of a net doping of 10¹⁷ have this σ/τ, in the same unit:

```
    0.048445     0.063424     0.000061
    0.063424     0.146822     0.000195
    0.000061     0.000195     0.001249
```

Dividing by ne²/mₑ = 0.2818, also in that unit, gives 1/m in 1/mₑ:

```
    0.17192     0.22507     0.00021
    0.22507     0.52103     0.00069
    0.00021     0.00069     0.00443
```

Its principal masses are 1.6 along [1 1 0], 16 along [2 −1 0] and over 30 along [0 0 1]. The conductivity mass of grains side by side is their harmonic mean, 4.30 mₑ. The Fermi level lies 0.201 eV from the edge, inside the gap, where one parabolic band of free electrons would hold 1.06×10¹⁶ per cm³. The density-of-states mass is therefore (1.00×10¹⁷/1.06×10¹⁶)^(2/3) = 4.45 mₑ.

With four different tenths of the k-points left out of the fit, though never the two at the edges, the conductivity mass is 4.309, 4.298, 4.305 and 4.337. Its largest change, 0.035 mₑ, is taken as the error from the sampling.

For electrons at 300 K, BoltzTraP2 returned these densities and conductivities, with σ/τ in 10¹⁶ S/(m s):

| Fermi level into the band (eV) | Electrons per cm³ | xx | xy | xz | yy | yz | zz |
| --- | --- | --- | --- | --- | --- | --- | --- |
| −0.220 | 1.33×10¹⁶ | 0.0207 | 0.0012 | −0.0014 | 0.0397 | 0.0020 | 0.0143 |
| −0.200 | 2.88×10¹⁶ | 0.0448 | 0.0025 | −0.0031 | 0.0861 | 0.0044 | 0.0309 |
| −0.180 | 6.24×10¹⁶ | 0.0972 | 0.0055 | −0.0067 | 0.1866 | 0.0095 | 0.0670 |
| −0.160 | 1.35×10¹⁷ | 0.2107 | 0.0119 | −0.0146 | 0.4044 | 0.0205 | 0.1451 |
| −0.140 | 2.93×10¹⁷ | 0.4563 | 0.0257 | −0.0315 | 0.8759 | 0.0445 | 0.3143 |
| −0.120 | 6.35×10¹⁷ | 0.9876 | 0.0557 | −0.0682 | 1.8952 | 0.0960 | 0.6801 |
| −0.100 | 1.37×10¹⁸ | 2.1338 | 0.1202 | −0.1474 | 4.0917 | 0.2067 | 1.4689 |
| −0.080 | 2.96×10¹⁸ | 4.5930 | 0.2582 | −0.3174 | 8.7941 | 0.4412 | 3.1591 |
| −0.060 | 6.33×10¹⁸ | 9.8095 | 0.5490 | −0.6780 | 18.7220 | 0.9255 | 6.7348 |
| −0.040 | 1.34×10¹⁹ | 20.6259 | 1.1423 | −1.4246 | 39.1047 | 1.8760 | 14.1037 |
| −0.020 | 2.76×10¹⁹ | 42.1271 | 2.2772 | −2.8922 | 78.8230 | 3.5693 | 28.5456 |
| 0.000 | 5.46×10¹⁹ | 82.0389 | 4.1880 | −5.4986 | 149.8220 | 6.1255 | 54.4697 |

Between those rows, the 1.0×10¹⁷ electrons per cm³ of a net doping of 10¹⁷ have this σ/τ, in the same unit:

```
    0.1557     0.0088    -0.0108
    0.0088     0.2989     0.0152
   -0.0108     0.0152     0.1072
```

Dividing by ne²/mₑ = 0.2818, also in that unit, gives 1/m in 1/mₑ:

```
    0.553     0.031    -0.038
    0.031     1.061     0.054
   -0.038     0.054     0.381
```

Its principal masses are 0.94 along [1 2 0], 1.8 along (0.98, −0.04, −0.22) and 2.7 along [1 0 1]. The conductivity mass of grains side by side is their harmonic mean, 1.50 mₑ. The Fermi level lies 0.168 eV from the edge, inside the gap, where one parabolic band of free electrons would hold 3.80×10¹⁶ per cm³. The density-of-states mass is therefore (1.00×10¹⁷/3.80×10¹⁶)^(2/3) = 1.91 mₑ.

With four different tenths of the k-points left out of the fit, though never the two at the edges, the conductivity mass is 1.523, 1.505, 1.477 and 1.507. Its largest change, 0.028 mₑ, is taken as the error from the sampling. BoltzTraP2's four fits and sums, for both carriers, took 17 s on 4 CPUs (AMD EPYC).

Hotter carriers reach further from the edge, where a band is no longer a parabola and other valleys begin:

| Carriers | T (K) | Lightest | Middle | Heaviest | Conductivity mass | Density-of-states mass |
| --- | --- | --- | --- | --- | --- | --- |
| holes | 300 | 1.58 | 16.2 | over 30 | 4.30 | 4.45 |
| holes | 600 | 2.33 | 14.8 | over 30 | 5.94 | 4.16 |
| holes | 900 | 3.24 | 15.4 | over 30 | 7.83 | 4.06 |
| electrons | 300 | 0.938 | 1.79 | 2.72 | 1.50 | 1.91 |
| electrons | 600 | 1.39 | 2.30 | 4.89 | 2.21 | 2.30 |
| electrons | 900 | 1.74 | 2.85 | 6.81 | 2.80 | 2.39 |

### The undoped crystal

A band holds carriers as N = 2(m kT/2πħ²)^(3/2) levels at its edge would, with m the density-of-states mass above. Heat then excites nᵢ = √(N_c N_v) exp(−E_g/2kT) of each kind. The gap is 3.383 + 1.605 = 4.988 eV, with the correction from the dielectric-dependent hybrid of r²SCAN, and is kept at its value for atoms at rest. Hybrids differ in how much exact exchange they mix in, and so in the gap. In the calculation of this polymorph's optics, HSE06 widens it by 3.993 − 3.355 = 0.638 eV. That would multiply nᵢ at 300 K by exp((1.605 − 0.638) eV/2kT), which is about 1.3×10⁸, and shows how uncertain nᵢ is.

| T (K) | N_c (per cm³) | N_v (per cm³) | E_g/2kT | nᵢ (per cm³) | Fermi level above the valence top (eV) |
| --- | --- | --- | --- | --- | --- |
| 300 | 6.60×10¹⁹ | 2.36×10²⁰ | 96.48 | 1.57×10⁻²² | 2.511 |
| 600 | 2.48×10²⁰ | 6.03×10²⁰ | 48.24 | 0.433 | 2.517 |
| 900 | 4.83×10²⁰ | 1.07×10²¹ | 32.16 | 7.74×10⁶ | 2.525 |

### The Hall effect

With one kind of carrier alone, a Hall measurement gives n/r in place of the carriers' density n. With one time between collisions, the factor r is 1 for a single parabolic band, and departs from it where bands are warped or where light and heavy carriers conduct together. The sums were taken on a mesh of 99×75×25. For each carrier, S is the sum of v²(−∂f/∂E) along an axis, in 1/mₑ, and A is that of the slopes times the band's curvature in the plane of two axes, in 1/mₑ². For a field along axis 3, r₃ = A₁₂/(S₁S₂), and likewise for the others. None is given where the carriers would have to move along an axis with a mass over 3, since they would hop. A time that changes with energy would raise r. The fit and these sums took 10 s on 16 CPUs (AMD EPYC).

For electrons, axes 1, 2 and 3 lie along [1 2 0], (0.98, −0.04, −0.22) and [−1 0 −1].

| T (K) | Per cm³ | S₁ | S₂ | S₃ | A₂₃ | A₁₃ | A₁₂ | r₁ | r₂ | r₃ |
| --- | --- | --- | --- | --- | --- | --- | --- | --- | --- | --- |
| 300 | 10¹⁷ | 1.067 | 0.5599 | 0.3674 | 0.1354 | 0.4266 | 0.5802 | 0.66 | 1.09 | 0.97 |
| 300 | 10¹⁹ | 1.049 | 0.5557 | 0.3632 | 0.1324 | 0.4175 | 0.5631 | 0.66 | 1.10 | 0.97 |
| 300 | 10²⁰ | 0.9173 | 0.5247 | 0.3245 | 0.1111 | 0.3452 | 0.4397 | 0.65 | 1.16 | 0.91 |
| 600 | 10¹⁷ | 0.7187 | 0.4293 | 0.2105 | 0.07499 | 0.2121 | 0.2830 | 0.84 | 1.41 | 0.92 |
| 600 | 10¹⁹ | 0.7151 | 0.4279 | 0.2089 | 0.07435 | 0.2099 | 0.2799 | 0.84 | 1.41 | 0.91 |
| 600 | 10²⁰ | 0.6851 | 0.4159 | 0.1946 | 0.06911 | 0.1911 | 0.2547 | 0.87 | 1.44 | 0.89 |
| 900 | 10¹⁷ | 0.5737 | 0.3439 | 0.1547 | 0.05475 | 0.1412 | 0.1902 | 1.05 | 1.60 | 0.96 |
| 900 | 10¹⁹ | 0.5720 | 0.3430 | 0.1540 | 0.05450 | 0.1403 | 0.1890 | 1.06 | 1.60 | 0.96 |
| 900 | 10²⁰ | 0.5578 | 0.3352 | 0.1479 | 0.05231 | 0.1326 | 0.1791 | 1.09 | 1.62 | 0.96 |

### Limits

A mass's error bar is its largest change when a tenth of the k-points is left out of the fit. That covers the sampling alone, and not the functional or the model. Spin–orbit coupling is left out of S11, though heavy elements make up much of a band edge in the run that relaxed the cell, so that side's mass is uncertain. No Boltzmann mobility is given for holes. The holes' conductivity mass is over 3 electron masses, so they would go only about an atomic spacing between collisions, and band transport doesn't describe them. No Boltzmann mobility is given for electrons. It would need the static permittivity and the elastic constants of this cell from DFT. Whether the crystal can be doped is a question for its defects.

## The gap against temperature of Zn4HI7 in polymorph S11

Structure: S11 (P1), 24 atoms

Atoms move even at 0 K, and that moves the band edges. The shift is found here by freezing the motion. In a supercell every phonon is given its root mean square amplitude at a temperature, with a random sign, and DFT gives the levels of that one arrangement. Each pattern of signs is calculated forward and reversed, which cancels every term that is odd in the displacements, and several patterns show how much is left of the cross terms between modes. The same signs serve at every temperature. Freezing the atoms is sound between levels that lie far more than a phonon's energy apart, and is rough for closer ones.

The levels are from VASP with r²SCAN+rVV10 at a cutoff of 500 eV. The density is summed at the one wave vector (¼, ¼, ¼) of the supercell, which can split degenerate levels a little, and the wave vectors of the band edges are added with no weight. The weighted point alone sets the Fermi level, so the occupations that VASP prints at the others mean nothing, and the edges are found by counting bands. Only differences from the same supercell at rest are used. A single edge's shift is measured from the cell's mean electrostatic potential, and only the gap's is free of that reference.

### The supercells and their phonons

A displaced supercell samples only the phonons whose waves fit it, so it should be wide in every direction. Among the multiples of the cell of its size, the roundest was taken, and a smaller one to show how much the size matters.

| Supercell | Atoms | Rows, in the cell's vectors | Lengths (Å) | Volume (Å³) |
| --- | --- | --- | --- | --- |
| Main | 72 | 1 −1 0; 2 1 0; 0 0 1 | 10.55, 10.70, 22.10 | 2453 |
| Small | 24 | 1 0 0; 0 1 0; 0 0 1 | 5.32, 7.46, 22.10 | 818 |

The phonons come from PET-MAD, a potential learned from r²SCAN, which is the one meant here unless another is named, by displacements of 0.02 Å at DFT's lattice. Its atoms were first relaxed, and moved by at most 0.076 Å. The modes are then laid on DFT's own positions. All of that took 45 s of wall time on 16 virtual x86-64 CPUs (AMD EPYC), loading included. The main supercell has 213 modes besides the translations, all real. Their frequencies in THz are:

```
0.50 0.52 0.65 0.65 0.70 0.70 0.72 0.77 0.77 0.85 0.85 0.88 0.90 0.90 0.94 0.94
1.01 1.01 1.03 1.05 1.13 1.15 1.16 1.16 1.19 1.19 1.24 1.24 1.28 1.28 1.31 1.31
1.32 1.34 1.34 1.36 1.38 1.38 1.38 1.38 1.43 1.43 1.46 1.46 1.50 1.51 1.52 1.52
1.54 1.54 1.54 1.57 1.57 1.57 1.60 1.60 1.62 1.64 1.64 1.66 1.66 1.67 1.69 1.69
1.72 1.74 1.75 1.75 1.77 1.79 1.79 1.80 1.84 1.86 1.86 1.86 1.91 1.95 1.95 1.96
2.02 2.05 2.05 2.06 2.09 2.09 2.12 2.16 2.17 2.17 2.17 2.23 2.23 2.23 2.29 2.29
2.29 2.40 2.43 2.43 2.46 2.48 2.48 2.53 2.53 2.82 2.82 2.87 3.10 3.10 3.13 3.56
3.57 3.57 3.67 3.72 3.72 3.81 3.81 3.83 3.93 3.93 3.97 4.14 4.16 4.16 4.18 4.20
4.20 4.22 4.28 4.28 4.33 4.33 4.38 4.50 4.65 4.65 4.74 4.74 4.76 4.78 4.79 4.79
4.80 4.87 4.89 4.89 4.99 4.99 5.00 5.08 5.09 5.09 5.15 5.15 5.18 5.18 5.18 5.27
5.27 5.39 5.39 5.40 5.46 5.46 5.48 5.53 5.53 5.59 5.65 5.65 5.67 5.67 5.67 5.68
5.70 5.75 5.75 5.76 5.80 5.85 5.87 5.87 5.90 5.90 6.00 6.00 6.05 6.08 6.08 6.12
6.25 6.25 6.26 14.95 14.95 15.04 15.04 15.08 15.13 26.53 26.53 26.60 26.88 26.88 26.95 55.26
55.34 55.34 55.67 55.80 55.80
```

A mode of angular frequency ω has the mean square amplitude σ² = (ħ/2ω) coth(ħω/2kT), in coordinates weighted by the square root of the mass. Summed over the modes, that gives each element's root mean square displacement along one axis, in pm:

| T (K) | H | Zn | I |
| --- | --- | --- | --- |
| 0 | 15.1 | 5.2 | 4.7 |
| 75 | 16.1 | 7.7 | 7.6 |
| 150 | 17.6 | 10.3 | 10.5 |
| 300 | 20.8 | 14.4 | 14.8 |
| 600 | 27.0 | 20.3 | 20.9 |

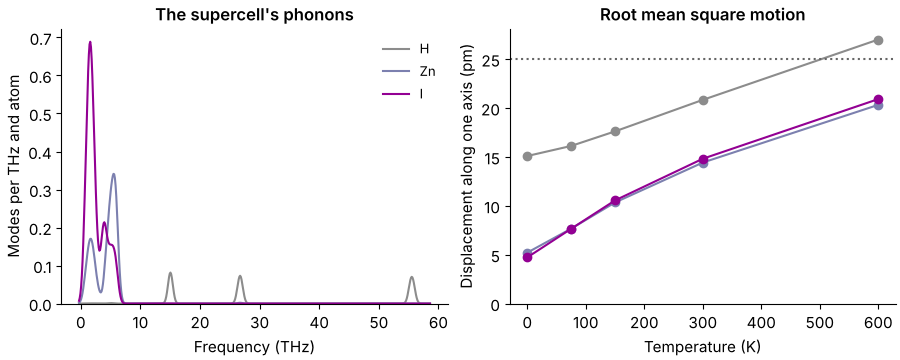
The phonons from which the supercell of 72 atoms is displaced, divided among the elements by their shares of each mode's kinetic energy (left), and each element's harmonic motion (right). Temperatures at which any element passes the dotted line aren't used.

Harmonic motion is taken as a guide only up to 25 pm, and the supercells are displaced as at 0, 150 and 300 K.

### The main supercell, of 72 atoms

At rest its 588 electrons fill 294 bands. VASP's settings, its cycles and its levels round the gap were:

```
ENCUT = 500
EDIFF = 2.16e-05
NBANDS = 359
ISMEAR = 0
SIGMA = 0.02
METAGGA = R2SCAN
LUSE_VDW = True
BPARAM = 11.95
CPARAM = 0.0093
ISYM = -1
```

```
       N       E                     dE             d eps       ncg     rms          rms(c)
DAV:   1    -0.128780923807E+04   -0.12878E+04   -0.17014E+01  3330   0.237E+01    0.805E+00
DAV:   2    -0.128741713251E+04    0.39211E+00   -0.29155E+00  3150   0.220E+01    0.504E+00
DAV:   3    -0.128745231035E+04   -0.35178E-01   -0.71674E-01  3180   0.116E+01    0.169E+00
DAV:   4    -0.128744199425E+04    0.10316E-01   -0.17108E-01  3195   0.772E+00    0.313E-01
DAV:   5    -0.128744953272E+04   -0.75385E-02   -0.84244E-02  3165   0.208E+00    0.465E-01
DAV:   6    -0.128745070372E+04   -0.11710E-02   -0.10645E-02  2655   0.659E-01    0.527E-01
DAV:   7    -0.128745155066E+04   -0.84694E-03   -0.40698E-03  2955   0.153E+00    0.528E-01
DAV:   8    -0.128745453072E+04   -0.29801E-02   -0.76450E-03  3150   0.176E+00    0.456E-01
DAV:   9    -0.128745198978E+04    0.25409E-02   -0.43814E-03  3165   0.160E+00    0.290E-01
DAV:  10    -0.128745144031E+04    0.54947E-03   -0.99392E-04  3195   0.578E-01    0.231E-01
DAV:  11    -0.128745125257E+04    0.18775E-03   -0.42497E-04  2370   0.228E-01    0.200E-01
DAV:  12    -0.128745094191E+04    0.31066E-03   -0.23100E-04  2085   0.256E-01    0.147E-01
DAV:  13    -0.128745055494E+04    0.38697E-03   -0.86427E-04  2745   0.636E-01    0.800E-02
DAV:  14    -0.128745055823E+04   -0.32870E-05   -0.30002E-04  2250   0.102E-01    0.637E-02
DAV:  15    -0.128745056534E+04   -0.71095E-05   -0.28113E-05  1545   0.516E-02
   1 F= -.12874506E+04 E0= -.12874506E+04  d E =-.937867E-25
```

```
 k-point     2 :       0.0000    0.0000   -0.5000
  band No.  band energies     occupation
    289       1.1648      2.00000
    290       1.1675      2.00000
    291       1.2186      2.00000
    292       1.2186      2.00000
    293       1.2750      2.00000
    294       1.3712      2.00000
    295       4.7401      0.00000
    296       5.0199      0.00000
    297       5.0200      0.00000
    298       5.1426      0.00000
    299       5.1426      0.00000
    300       5.1497      0.00000
 k-point     3 :      -0.5000   -0.5000    0.0000
  band No.  band energies     occupation
    289       1.0980      2.00000
    290       1.0980      2.00000
    291       1.1585      2.00000
    292       1.1585      2.00000
    293       1.2840      2.00000
    294       1.2840      2.00000
    295       4.7267      0.00000
    296       4.8564      0.00000
    297       4.9430      0.00000
    298       4.9431      0.00000
    299       5.1760      0.00000
    300       5.2191      0.00000
```
The first 7 valence levels, from the gap outwards: 1.3712 1.2750 1.2186 1.2186 1.1675 1.1648 1.1647

In the supercell's zone the valence edge lies at (0, 0, −0.5), and the conduction edge at (−0.5, −0.5, 0). The gap at rest is 4.7267 − 1.3712 = 3.3555 eV, the energy is −1287.4506 eV, and the root mean square force 0.008 eV/Å.

Vibrations mix levels that are closer than a phonon's energy, which here reaches 231 meV. So each edge is followed as the mean of a group of levels, cut off at the widest spacing that starts within 100 meV of the edge and ends beyond 35 meV. That is one level for the valence edge, at 1.3712 eV, and one level for the conduction edge, at 4.7267 eV. Their separation at rest is 3.3555 eV, and its change is taken as the gap's shift.

#### Main supercell at 0 K

Pattern 1, forward: 14 cycles, energy −1286.2807 eV, root mean square force 0.354 eV/Å.

```
 k-point     2 :       0.0000    0.0000   -0.5000
  band No.  band energies     occupation
    289       1.2132      2.00000
    290       1.2343      2.00000
    291       1.2643      2.00000
    292       1.2772      2.00000
    293       1.3511      2.00000
    294       1.4329      1.99996
    295       4.7375      0.00000
    296       4.9620      0.00000
    297       5.0120      0.00000
    298       5.0689      0.00000
    299       5.1038      0.00000
    300       5.1312      0.00000
 k-point     3 :      -0.5000   -0.5000    0.0000
  band No.  band energies     occupation
    289       1.1217      2.00000
    290       1.1537      2.00000
    291       1.1775      2.00000
    292       1.1827      2.00000
    293       1.3130      2.00000
    294       1.3622      2.00000
    295       4.6930      0.00000
    296       4.7947      0.00000
    297       4.8764      0.00000
    298       4.9240      0.00000
    299       5.0968      0.00000
    300       5.1324      0.00000
```
The first 7 valence levels, from the gap outwards: 1.4329 1.3511 1.2772 1.2643 1.2343 1.2132 1.1854

Pattern 1, reversed: 16 cycles, energy −1286.3078 eV, root mean square force 0.330 eV/Å.

```
 k-point     2 :       0.0000    0.0000   -0.5000
  band No.  band energies     occupation
    289       1.1594      2.00000
    290       1.1855      2.00000
    291       1.1918      2.00000
    292       1.2098      2.00000
    293       1.2483      2.00000
    294       1.3342      2.00000
    295       4.6819      0.00000
    296       4.9586      0.00000
    297       5.0068      0.00000
    298       5.0670      0.00000
    299       5.0755      0.00000
    300       5.1407      0.00000
 k-point     3 :      -0.5000   -0.5000    0.0000
  band No.  band energies     occupation
    289       1.1197      2.00000
    290       1.1270      2.00000
    291       1.1976      2.00000
    292       1.2013      2.00000
    293       1.2539      2.00000
    294       1.2953      2.00000
    295       4.6961      0.00000
    296       4.8259      0.00000
    297       4.9117      0.00000
    298       4.9545      0.00000
    299       5.1070      0.00000
    300       5.1345      0.00000
```
The first 7 valence levels, from the gap outwards: 1.3342 1.2483 1.2098 1.1918 1.1855 1.1594 1.1555

Pattern 2, forward: 18 cycles, energy −1286.3369 eV, root mean square force 0.293 eV/Å.

```
 k-point     2 :       0.0000    0.0000   -0.5000
  band No.  band energies     occupation
    289       1.1470      2.00000
    290       1.1960      2.00000
    291       1.2117      2.00000
    292       1.2364      2.00000
    293       1.2725      2.00000
    294       1.3672      2.00000
    295       4.6915      0.00000
    296       4.9587      0.00000
    297       5.0016      0.00000
    298       5.0867      0.00000
    299       5.1068      0.00000
    300       5.1493      0.00000
 k-point     3 :      -0.5000   -0.5000    0.0000
  band No.  band energies     occupation
    289       1.1165      2.00000
    290       1.1546      2.00000
    291       1.1766      2.00000
    292       1.2403      2.00000
    293       1.2677      2.00000
    294       1.3046      2.00000
    295       4.6770      0.00000
    296       4.8264      0.00000
    297       4.8864      0.00000
    298       4.9656      0.00000
    299       5.1189      0.00000
    300       5.1407      0.00000
```
The first 7 valence levels, from the gap outwards: 1.3672 1.2725 1.2364 1.2117 1.1960 1.1470 1.1269

Pattern 2, reversed: 26 cycles, energy −1286.3294 eV, root mean square force 0.330 eV/Å.

```
 k-point     2 :       0.0000    0.0000   -0.5000
  band No.  band energies     occupation
    289       1.1835      2.00000
    290       1.2249      2.00000
    291       1.2526      2.00000
    292       1.2984      2.00000
    293       1.3403      2.00000
    294       1.4243      2.00000
    295       4.7273      0.00000
    296       4.9790      0.00000
    297       5.0049      0.00000
    298       5.0830      0.00000
    299       5.1260      0.00000
    300       5.1476      0.00000
 k-point     3 :      -0.5000   -0.5000    0.0000
  band No.  band energies     occupation
    289       1.0889      2.00000
    290       1.1248      2.00000
    291       1.1859      2.00000
    292       1.2064      2.00000
    293       1.3036      2.00000
    294       1.3636      2.00000
    295       4.7326      0.00000
    296       4.8165      0.00000
    297       4.8990      0.00000
    298       4.9542      0.00000
    299       5.1341      0.00000
    300       5.1939      0.00000
```
The first 7 valence levels, from the gap outwards: 1.4243 1.3403 1.2984 1.2526 1.2249 1.1835 1.1582

Pattern 3, forward: 16 cycles, energy −1286.3464 eV, root mean square force 0.290 eV/Å.

```
 k-point     2 :       0.0000    0.0000   -0.5000
  band No.  band energies     occupation
    289       1.2020      2.00000
    290       1.2288      2.00000
    291       1.2420      2.00000
    292       1.2899      2.00000
    293       1.3411      2.00000
    294       1.4137      1.99992
    295       4.7592      0.00000
    296       4.9795      0.00000
    297       5.0223      0.00000
    298       5.0874      0.00000
    299       5.1144      0.00000
    300       5.1652      0.00000
 k-point     3 :      -0.5000   -0.5000    0.0000
  band No.  band energies     occupation
    289       1.1362      2.00000
    290       1.1609      2.00000
    291       1.1964      2.00000
    292       1.2030      2.00000
    293       1.3340      2.00000
    294       1.3566      2.00000
    295       4.7450      0.00000
    296       4.8245      0.00000
    297       4.8985      0.00000
    298       4.9905      0.00000
    299       5.1364      0.00000
    300       5.1777      0.00000
```
The first 7 valence levels, from the gap outwards: 1.4137 1.3411 1.2899 1.2420 1.2288 1.2020 1.1932

Pattern 3, reversed: 18 cycles, energy −1286.2971 eV, root mean square force 0.353 eV/Å.

```
 k-point     2 :       0.0000    0.0000   -0.5000
  band No.  band energies     occupation
    289       1.1576      2.00000
    290       1.1882      2.00000
    291       1.2001      2.00000
    292       1.2237      2.00000
    293       1.2709      2.00000
    294       1.3613      1.99999
    295       4.6691      0.00000
    296       4.9605      0.00000
    297       4.9920      0.00000
    298       5.0583      0.00000
    299       5.1117      0.00000
    300       5.1723      0.00000
 k-point     3 :      -0.5000   -0.5000    0.0000
  band No.  band energies     occupation
    289       1.1065      2.00000
    290       1.1390      2.00000
    291       1.1794      2.00000
    292       1.1951      2.00000
    293       1.2508      2.00000
    294       1.2916      2.00000
    295       4.6767      0.00000
    296       4.7771      0.00000
    297       4.9259      0.00000
    298       4.9646      0.00000
    299       5.0930      0.00000
    300       5.1674      0.00000
```
The first 7 valence levels, from the gap outwards: 1.3613 1.2709 1.2237 1.2001 1.1882 1.1576 1.1527

| Pattern | Separation, forward (eV) | Reversed (eV) | Their mean (eV) | Less that at rest (meV) | Valence edge's shift (meV) | Conduction edge's shift (meV) |
| --- | --- | --- | --- | --- | --- | --- |
| 1 | 3.2601 | 3.3619 | 3.3110 | −44.5 | +12.4 | −32.2 |
| 2 | 3.3098 | 3.3083 | 3.3091 | −46.5 | +24.6 | −21.9 |
| 3 | 3.3313 | 3.3154 | 3.3234 | −32.1 | +16.3 | −15.8 |

The mean shift of the gap is −41.0 meV, with a standard error of 4.5 meV over the 3 patterns.

#### Main supercell at 150 K

Pattern 1, forward: 21 cycles, energy −1285.5160 eV, root mean square force 0.393 eV/Å.

```
 k-point     2 :       0.0000    0.0000   -0.5000
  band No.  band energies     occupation
    289       1.2239      2.00000
    290       1.2800      2.00000
    291       1.2865      2.00000
    292       1.3105      2.00000
    293       1.3919      2.00000
    294       1.4581      1.99993
    295       4.6946      0.00000
    296       4.8989      0.00000
    297       4.9654      0.00000
    298       5.0122      0.00000
    299       5.0663      0.00000
    300       5.1005      0.00000
 k-point     3 :      -0.5000   -0.5000    0.0000
  band No.  band energies     occupation
    289       1.1620      2.00000
    290       1.1705      2.00000
    291       1.1825      2.00000
    292       1.2160      2.00000
    293       1.3390      2.00000
    294       1.3944      2.00000
    295       4.6315      0.00000
    296       4.7642      0.00000
    297       4.8355      0.00000
    298       4.8842      0.00000
    299       4.9974      0.00000
    300       5.0900      0.00000
```
The first 7 valence levels, from the gap outwards: 1.4581 1.3919 1.3105 1.2865 1.2800 1.2239 1.1993

Pattern 1, reversed: 21 cycles, energy −1285.5457 eV, root mean square force 0.371 eV/Å.

```
 k-point     2 :       0.0000    0.0000   -0.5000
  band No.  band energies     occupation
    289       1.1726      2.00000
    290       1.2116      2.00000
    291       1.2274      2.00000
    292       1.2333      2.00000
    293       1.2651      2.00000
    294       1.3321      2.00000
    295       4.6334      0.00000
    296       4.9212      0.00000
    297       4.9472      0.00000
    298       5.0177      0.00000
    299       5.0294      0.00000
    300       5.1029      0.00000
 k-point     3 :      -0.5000   -0.5000    0.0000
  band No.  band energies     occupation
    289       1.1350      2.00000
    290       1.1400      2.00000
    291       1.2082      2.00000
    292       1.2231      2.00000
    293       1.2645      2.00000
    294       1.3276      2.00000
    295       4.6706      0.00000
    296       4.7807      0.00000
    297       4.8604      0.00000
    298       4.9075      0.00000
    299       5.0327      0.00000
    300       5.0905      0.00000
```
The first 7 valence levels, from the gap outwards: 1.3321 1.2651 1.2333 1.2274 1.2116 1.1726 1.1621

Pattern 2, forward: 15 cycles, energy −1285.5988 eV, root mean square force 0.325 eV/Å.

```
 k-point     2 :       0.0000    0.0000   -0.5000
  band No.  band energies     occupation
    289       1.1702      2.00000
    290       1.2282      2.00000
    291       1.2369      2.00000
    292       1.2648      2.00000
    293       1.3087      2.00000
    294       1.3962      1.99489
    295       4.6431      0.00000
    296       4.8774      0.00000
    297       4.9602      0.00000
    298       5.0195      0.00000
    299       5.0660      0.00000
    300       5.1247      0.00000
 k-point     3 :      -0.5000   -0.5000    0.0000
  band No.  band energies     occupation
    289       1.1199      2.00000
    290       1.1634      2.00000
    291       1.2255      2.00000
    292       1.2703      2.00000
    293       1.2853      2.00000
    294       1.3357      2.00000
    295       4.6408      0.00000
    296       4.7577      0.00000
    297       4.8301      0.00000
    298       4.9239      0.00000
    299       5.0643      0.00000
    300       5.0848      0.00000
```
The first 7 valence levels, from the gap outwards: 1.3962 1.3087 1.2648 1.2369 1.2282 1.1702 1.1280

Pattern 2, reversed: 15 cycles, energy −1285.6064 eV, root mean square force 0.353 eV/Å.

```
 k-point     2 :       0.0000    0.0000   -0.5000
  band No.  band energies     occupation
    289       1.1930      2.00000
    290       1.2366      2.00000
    291       1.2756      2.00000
    292       1.3247      2.00000
    293       1.3522      2.00000
    294       1.4398      2.00000
    295       4.6865      0.00000
    296       4.9281      0.00000
    297       4.9709      0.00000
    298       5.0231      0.00000
    299       5.0952      0.00000
    300       5.1368      0.00000
 k-point     3 :      -0.5000   -0.5000    0.0000
  band No.  band energies     occupation
    289       1.1012      2.00000
    290       1.1324      2.00000
    291       1.1941      2.00000
    292       1.2278      2.00000
    293       1.2933      2.00000
    294       1.3799      2.00000
    295       4.7106      0.00000
    296       4.7929      0.00000
    297       4.8965      0.00000
    298       4.9506      0.00000
    299       5.0980      0.00000
    300       5.1393      0.00000
```
The first 7 valence levels, from the gap outwards: 1.4398 1.3522 1.3247 1.2756 1.2366 1.1930 1.1592

Pattern 3, forward: 15 cycles, energy −1285.5670 eV, root mean square force 0.332 eV/Å.

```
 k-point     2 :       0.0000    0.0000   -0.5000
  band No.  band energies     occupation
    289       1.2199      2.00000
    290       1.2587      2.00000
    291       1.2743      2.00000
    292       1.3144      2.00000
    293       1.3729      2.00000
    294       1.4168      2.00000
    295       4.7058      0.00000
    296       4.9309      0.00000
    297       4.9596      0.00000
    298       5.0700      0.00000
    299       5.0716      0.00000
    300       5.1347      0.00000
 k-point     3 :      -0.5000   -0.5000    0.0000
  band No.  band energies     occupation
    289       1.1653      2.00000
    290       1.2047      2.00000
    291       1.2097      2.00000
    292       1.2339      2.00000
    293       1.3652      2.00000
    294       1.3862      2.00000
    295       4.7204      0.00000
    296       4.7814      0.00000
    297       4.8488      0.00000
    298       5.0223      0.00000
    299       5.0735      0.00000
    300       5.1412      0.00000
```
The first 7 valence levels, from the gap outwards: 1.4168 1.3729 1.3144 1.2743 1.2587 1.2199 1.1940

Pattern 3, reversed: 24 cycles, energy −1285.5704 eV, root mean square force 0.378 eV/Å.

```
 k-point     2 :       0.0000    0.0000   -0.5000
  band No.  band energies     occupation
    289       1.1859      2.00000
    290       1.2146      2.00000
    291       1.2434      2.00000
    292       1.2600      2.00000
    293       1.3150      2.00000
    294       1.3866      2.00000
    295       4.6214      0.00000
    296       4.8913      0.00000
    297       4.9355      0.00000
    298       4.9757      0.00000
    299       5.0669      0.00000
    300       5.1248      0.00000
 k-point     3 :      -0.5000   -0.5000    0.0000
  band No.  band energies     occupation
    289       1.1353      2.00000
    290       1.1626      2.00000
    291       1.2063      2.00000
    292       1.2222      2.00000
    293       1.2626      2.00000
    294       1.3217      2.00000
    295       4.6498      0.00000
    296       4.6760      0.00000
    297       4.8998      0.00000
    298       4.9393      0.00000
    299       5.0177      0.00000
    300       5.0962      0.00000
```
The first 7 valence levels, from the gap outwards: 1.3866 1.3150 1.2600 1.2434 1.2146 1.1859 1.1650

| Pattern | Separation, forward (eV) | Reversed (eV) | Their mean (eV) | Less that at rest (meV) | Valence edge's shift (meV) | Conduction edge's shift (meV) |
| --- | --- | --- | --- | --- | --- | --- |
| 1 | 3.1734 | 3.3385 | 3.2560 | −99.5 | +23.9 | −75.7 |
| 2 | 3.2446 | 3.2708 | 3.2577 | −97.8 | +46.8 | −51.0 |
| 3 | 3.3036 | 3.2632 | 3.2834 | −72.1 | +30.5 | −41.6 |

The mean shift of the gap is −89.8 meV, with a standard error of 8.9 meV over the 3 patterns.

#### Main supercell at 300 K

Pattern 1, forward: 14 cycles, energy −1284.2886 eV, root mean square force 0.462 eV/Å.

```
 k-point     2 :       0.0000    0.0000   -0.5000
  band No.  band energies     occupation
    289       1.2470      2.00000
    290       1.3173      2.00000
    291       1.3321      2.00000
    292       1.3583      2.00000
    293       1.4445      2.00000
    294       1.4955      2.00000
    295       4.6183      0.00000
    296       4.8125      0.00000
    297       4.8905      0.00000
    298       4.9593      0.00000
    299       5.0075      0.00000
    300       5.0476      0.00000
 k-point     3 :      -0.5000   -0.5000    0.0000
  band No.  band energies     occupation
    289       1.1765      2.00000
    290       1.1989      2.00000
    291       1.2396      2.00000
    292       1.2681      2.00000
    293       1.3770      2.00000
    294       1.4371      2.00000
    295       4.5595      0.00000
    296       4.6938      0.00000
    297       4.7723      0.00000
    298       4.8528      0.00000
    299       4.9093      0.00000
    300       5.0210      0.00000
```
The first 7 valence levels, from the gap outwards: 1.4955 1.4445 1.3583 1.3321 1.3173 1.2470 1.2269

Pattern 1, reversed: 27 cycles, energy −1284.3461 eV, root mean square force 0.443 eV/Å.

```
 k-point     2 :       0.0000    0.0000   -0.5000
  band No.  band energies     occupation
    289       1.1994      2.00000
    290       1.2571      2.00000
    291       1.2811      2.00000
    292       1.2890      2.00000
    293       1.2984      2.00000
    294       1.3353      2.00000
    295       4.5706      0.00000
    296       4.8420      0.00000
    297       4.8807      0.00000
    298       4.9505      0.00000
    299       4.9728      0.00000
    300       5.0305      0.00000
 k-point     3 :      -0.5000   -0.5000    0.0000
  band No.  band energies     occupation
    289       1.1586      2.00000
    290       1.1736      2.00000
    291       1.2248      2.00000
    292       1.2578      2.00000
    293       1.3036      2.00000
    294       1.3856      2.00000
    295       4.6192      0.00000
    296       4.7259      0.00000
    297       4.7959      0.00000
    298       4.8540      0.00000
    299       4.9421      0.00000
    300       5.0195      0.00000
```
The first 7 valence levels, from the gap outwards: 1.3353 1.2984 1.2890 1.2811 1.2571 1.1994 1.1813

Pattern 2, forward: 15 cycles, energy −1284.4440 eV, root mean square force 0.378 eV/Å.

```
 k-point     2 :       0.0000    0.0000   -0.5000
  band No.  band energies     occupation
    289       1.1966      2.00000
    290       1.2671      2.00000
    291       1.2718      2.00000
    292       1.2909      2.00000
    293       1.3689      2.00000
    294       1.4400      2.00000
    295       4.5771      0.00000
    296       4.7760      0.00000
    297       4.8973      0.00000
    298       4.9340      0.00000
    299       4.9995      0.00000
    300       5.0687      0.00000
 k-point     3 :      -0.5000   -0.5000    0.0000
  band No.  band energies     occupation
    289       1.1491      2.00000
    290       1.1866      2.00000
    291       1.2805      2.00000
    292       1.2927      2.00000
    293       1.3464      2.00000
    294       1.3808      2.00000
    295       4.5923      0.00000
    296       4.6751      0.00000
    297       4.7595      0.00000
    298       4.8752      0.00000
    299       4.9784      0.00000
    300       5.0114      0.00000
```
The first 7 valence levels, from the gap outwards: 1.4400 1.3689 1.2909 1.2718 1.2671 1.1966 1.1478

Pattern 2, reversed: 24 cycles, energy −1284.4062 eV, root mean square force 0.415 eV/Å.

```
 k-point     2 :       0.0000    0.0000   -0.5000
  band No.  band energies     occupation
    289       1.2220      2.00000
    290       1.2643      2.00000
    291       1.3149      2.00000
    292       1.3723      2.00000
    293       1.3847      2.00000
    294       1.4806      2.00000
    295       4.6273      0.00000
    296       4.8607      0.00000
    297       4.9197      0.00000
    298       4.9465      0.00000
    299       5.0617      0.00000
    300       5.0966      0.00000
 k-point     3 :      -0.5000   -0.5000    0.0000
  band No.  band energies     occupation
    289       1.1299      2.00000
    290       1.1525      2.00000
    291       1.2226      2.00000
    292       1.2737      2.00000
    293       1.3004      2.00000
    294       1.4247      2.00000
    295       4.6669      0.00000
    296       4.7383      0.00000
    297       4.8752      0.00000
    298       4.9503      0.00000
    299       5.0365      0.00000
    300       5.0728      0.00000
```
The first 7 valence levels, from the gap outwards: 1.4806 1.3847 1.3723 1.3149 1.2643 1.2220 1.1715

Pattern 3, forward: 31 cycles, energy −1284.3247 eV, root mean square force 0.407 eV/Å.

```
 k-point     2 :       0.0000    0.0000   -0.5000
  band No.  band energies     occupation
    289       1.2578      2.00000
    290       1.3140      2.00000
    291       1.3247      2.00000
    292       1.3584      2.00000
    293       1.4166      2.00000
    294       1.4399      2.00000
    295       4.6481      0.00000
    296       4.8552      0.00000
    297       4.8745      0.00000
    298       4.9959      0.00000
    299       5.0290      0.00000
    300       5.0912      0.00000
 k-point     3 :      -0.5000   -0.5000    0.0000
  band No.  band energies     occupation
    289       1.2169      2.00000
    290       1.2422      2.00000
    291       1.2639      2.00000
    292       1.2984      2.00000
    293       1.4041      2.00000
    294       1.4328      2.00000
    295       4.6833      0.00000
    296       4.7236      0.00000
    297       4.7993      0.00000
    298       4.9798      0.00000
    299       5.0237      0.00000
    300       5.0653      0.00000
```
The first 7 valence levels, from the gap outwards: 1.4399 1.4166 1.3584 1.3247 1.3140 1.2578 1.2283

Pattern 3, reversed: 25 cycles, energy −1284.4402 eV, root mean square force 0.426 eV/Å.

```
 k-point     2 :       0.0000    0.0000   -0.5000
  band No.  band energies     occupation
    289       1.2271      2.00000
    290       1.2459      2.00000
    291       1.2980      2.00000
    292       1.3022      2.00000
    293       1.3670      2.00000
    294       1.4174      2.00000
    295       4.5582      0.00000
    296       4.7948      0.00000
    297       4.8591      0.00000
    298       4.8973      0.00000
    299       4.9926      0.00000
    300       5.0593      0.00000
 k-point     3 :      -0.5000   -0.5000    0.0000
  band No.  band energies     occupation
    289       1.1732      2.00000
    290       1.1885      2.00000
    291       1.2346      2.00000
    292       1.2566      2.00000
    293       1.3000      2.00000
    294       1.3803      2.00000
    295       4.5627      0.00000
    296       4.6129      0.00000
    297       4.8431      0.00000
    298       4.9023      0.00000
    299       4.9479      0.00000
    300       4.9993      0.00000
```
The first 7 valence levels, from the gap outwards: 1.4174 1.3670 1.3022 1.2980 1.2459 1.2271 1.1943

| Pattern | Separation, forward (eV) | Reversed (eV) | Their mean (eV) | Less that at rest (meV) | Valence edge's shift (meV) | Conduction edge's shift (meV) |
| --- | --- | --- | --- | --- | --- | --- |
| 1 | 3.0640 | 3.2839 | 3.1740 | −181.6 | +44.2 | −137.4 |
| 2 | 3.1523 | 3.1863 | 3.1693 | −186.2 | +89.1 | −97.1 |
| 3 | 3.2434 | 3.1453 | 3.1944 | −161.1 | +57.5 | −103.7 |

The mean shift of the gap is −176.3 meV, with a standard error of 7.7 meV over the 3 patterns.

### The small supercell, of 24 atoms

At rest its 196 electrons fill 98 bands. VASP's settings, its cycles and its levels round the gap were:

```
ENCUT = 500
EDIFF = 7.2e-06
NBANDS = 120
ISMEAR = 0
SIGMA = 0.02
METAGGA = R2SCAN
LUSE_VDW = True
BPARAM = 11.95
CPARAM = 0.0093
ISYM = -1
```

```
       N       E                     dE             d eps       ncg     rms          rms(c)
DAV:   1    -0.429357741586E+03   -0.42936E+03   -0.50361E+00  1056   0.152E+01    0.453E+00
DAV:   2    -0.429264891208E+03    0.92850E-01   -0.73183E-01  1080   0.159E+01    0.279E+00
DAV:   3    -0.429273017536E+03   -0.81263E-02   -0.22224E-01  1128   0.106E+01    0.104E+00
DAV:   4    -0.429270728394E+03    0.22891E-02   -0.63529E-02  1072   0.959E+00    0.249E-01
DAV:   5    -0.429271424642E+03   -0.69625E-03   -0.14821E-02  1112   0.208E+00    0.240E-01
DAV:   6    -0.429271648980E+03   -0.22434E-03   -0.37992E-03  1136   0.912E-01    0.205E-01
DAV:   7    -0.429271934128E+03   -0.28515E-03   -0.31564E-03  1032   0.155E+00    0.987E-02
DAV:   8    -0.429271753254E+03    0.18087E-03   -0.14911E-03  1016   0.166E+00    0.493E-02
DAV:   9    -0.429271799121E+03   -0.45866E-04   -0.38466E-04  1104   0.213E-01    0.437E-02
DAV:  10    -0.429271802020E+03   -0.28990E-05   -0.36414E-05   584   0.629E-02    0.420E-02
DAV:  11    -0.429271802946E+03   -0.92616E-06   -0.36803E-06   432   0.876E-02    0.491E-02
DAV:  12    -0.429271852505E+03   -0.49559E-04   -0.31817E-04   888   0.742E-01    0.318E-02
DAV:  13    -0.429271820440E+03    0.32066E-04   -0.61190E-05   560   0.307E-01    0.186E-02
DAV:  14    -0.429271817292E+03    0.31474E-05   -0.71208E-06   472   0.116E-01
   1 F= -.42927182E+03 E0= -.42927182E+03  d E =-.861757E-17
```

```
 k-point     2 :       0.0000    0.0000   -0.5000
  band No.  band energies     occupation
     93       0.9202      2.00000
     94       1.0237      2.00000
     95       1.0680      2.00000
     96       1.1562      2.00000
     97       1.2798      2.00000
     98       1.3747      0.37339
     99       4.7406      0.00000
    100       5.1508      0.00000
    101       5.3251      0.00000
    102       5.4845      0.00000
    103       5.6037      0.00000
    104       5.7452      0.00000
 k-point     3 :       0.0000   -0.5000    0.0000
  band No.  band energies     occupation
     93       0.8092      2.00000
     94       0.8559      2.00000
     95       0.9222      2.00000
     96       0.9718      2.00000
     97       0.9924      2.00000
     98       1.0913      2.00000
     99       4.7274      0.00000
    100       4.8545      0.00000
    101       5.1756      0.00000
    102       5.2188      0.00000
    103       5.5933      0.00000
    104       5.6851      0.00000
```

In the supercell's zone the valence edge lies at (0, 0, −0.5), and the conduction edge at (0, −0.5, 0). The gap at rest is 4.7274 − 1.3747 = 3.3527 eV, the energy is −429.2718 eV, and the root mean square force 0.067 eV/Å.

Vibrations mix levels that are closer than a phonon's energy, which here reaches 230 meV. So each edge is followed as the mean of a group of levels, cut off at the widest spacing that starts within 100 meV of the edge and ends beyond 35 meV. That is the mean of 2 levels within 0.095 eV for the valence edge, at 1.3273 eV, and one level for the conduction edge, at 4.7274 eV. Their separation at rest is 3.4002 eV, and its change is taken as the gap's shift.

#### Small supercell at 300 K

Pattern 1, forward: 14 cycles, energy −428.3085 eV, root mean square force 0.460 eV/Å.

```
 k-point     2 :       0.0000    0.0000   -0.5000
  band No.  band energies     occupation
     93       0.9332      2.00000
     94       1.0692      2.00000
     95       1.0918      2.00000
     96       1.1909      2.00000
     97       1.2322      2.00000
     98       1.4180      1.44280
     99       4.6716      0.00000
    100       4.9354      0.00000
    101       5.3115      0.00000
    102       5.4073      0.00000
    103       5.6445      0.00000
    104       5.6603      0.00000
 k-point     3 :       0.0000   -0.5000    0.0000
  band No.  band energies     occupation
     93       0.7833      2.00000
     94       0.8887      2.00000
     95       0.9333      2.00000
     96       0.9958      2.00000
     97       1.1050      2.00000
     98       1.1780      2.00000
     99       4.6915      0.00000
    100       4.9485      0.00000
    101       5.2225      0.00000
    102       5.2884      0.00000
    103       5.4704      0.00000
    104       5.6407      0.00000
```

Pattern 1, reversed: 12 cycles, energy −428.2755 eV, root mean square force 0.393 eV/Å.

```
 k-point     2 :       0.0000    0.0000   -0.5000
  band No.  band energies     occupation
     93       0.9428      2.00000
     94       1.0430      2.00000
     95       1.1443      2.00000
     96       1.2400      2.00000
     97       1.5143      2.00000
     98       1.5936      0.34540
     99       4.5544      0.00000
    100       4.8468      0.00000
    101       5.0827      0.00000
    102       5.3387      0.00000
    103       5.4727      0.00000
    104       5.5848      0.00000
 k-point     3 :       0.0000   -0.5000    0.0000
  band No.  band energies     occupation
     93       0.8754      2.00000
     94       0.9423      2.00000
     95       1.0161      2.00000
     96       1.0434      2.00000
     97       1.1853      2.00000
     98       1.3535      2.00000
     99       4.4269      0.00000
    100       4.5458      0.00000
    101       4.9003      0.00000
    102       5.1627      0.00000
    103       5.3998      0.00000
    104       5.6424      0.00000
```

Pattern 2, forward: 16 cycles, energy −428.2283 eV, root mean square force 0.502 eV/Å.

```
 k-point     2 :       0.0000    0.0000   -0.5000
  band No.  band energies     occupation
     93       0.9241      2.00000
     94       1.0645      2.00000
     95       1.1536      2.00000
     96       1.1917      2.00000
     97       1.3792      2.00000
     98       1.4445      1.99970
     99       4.5854      0.00000
    100       5.0443      0.00000
    101       5.2961      0.00000
    102       5.4183      0.00000
    103       5.4800      0.00000
    104       5.6245      0.00000
 k-point     3 :       0.0000   -0.5000    0.0000
  band No.  band energies     occupation
     93       0.8664      2.00000
     94       0.9245      2.00000
     95       0.9413      2.00000
     96       1.0794      2.00000
     97       1.1043      2.00000
     98       1.1392      2.00000
     99       4.7456      0.00000
    100       4.8338      0.00000
    101       5.0521      0.00000
    102       5.2528      0.00000
    103       5.3156      0.00000
    104       5.4600      0.00000
```

Pattern 2, reversed: 12 cycles, energy −428.3321 eV, root mean square force 0.416 eV/Å.

```
 k-point     2 :       0.0000    0.0000   -0.5000
  band No.  band energies     occupation
     93       0.9835      2.00000
     94       1.0051      2.00000
     95       1.1755      2.00000
     96       1.3039      2.00000
     97       1.3966      2.00000
     98       1.4607      1.99527
     99       4.6512      0.00000
    100       4.9522      0.00000
    101       5.0788      0.00000
    102       5.3263      0.00000
    103       5.5209      0.00000
    104       5.5387      0.00000
 k-point     3 :       0.0000   -0.5000    0.0000
  band No.  band energies     occupation
     93       0.7967      2.00000
     94       0.8703      2.00000
     95       0.9315      2.00000
     96       1.0245      2.00000
     97       1.0952      2.00000
     98       1.2408      2.00000
     99       4.5856      0.00000
    100       4.6950      0.00000
    101       5.0286      0.00000
    102       5.0978      0.00000
    103       5.5154      0.00000
    104       5.5531      0.00000
```

| Pattern | Separation, forward (eV) | Reversed (eV) | Their mean (eV) | Less that at rest (meV) | Valence edge's shift (meV) | Conduction edge's shift (meV) |
| --- | --- | --- | --- | --- | --- | --- |
| 1 | 3.3664 | 2.8729 | 3.1197 | −280.5 | +112.3 | −168.2 |
| 2 | 3.3337 | 3.1570 | 3.2454 | −154.8 | +93.0 | −61.8 |

The mean shift of the gap is −217.6 meV, with a standard error of 62.8 meV over the 2 patterns.

### Wider groups of levels

Displacements also make the edge's levels repel those a little further out. That narrows the gap in the real crystal too, but a supercell holds only a few of those levels, and one that happens to lie close can push far too hard. In a flat band the outermost level is also just that of the site which the displacements favour most. The mean of a wider group, cut off at the widest spacing between 0.15 and 0.35 eV from the edge, has none of these effects among its own levels, real or not, though it keeps those with deeper ones, and may take in other bands that move differently. Its difference from the edge's own shift is counted as an error. In the main supercell the wide groups have 7 and 4 of the valence and conduction levels, whose means lie 3.6415 eV apart at rest. In the small supercell the wide groups have 2 and 2 of the valence and conduction levels, whose means lie 3.4637 eV apart at rest.

| Supercell | T (K) | Pattern | Separation, forward (eV) | Reversed (eV) | Their mean less that at rest (meV) |
| --- | --- | --- | --- | --- | --- |
| Main | 0 | 1 | 3.5423 | 3.6350 | −52.9 |
| Main | 0 | 2 | 3.6163 | 3.5817 | −42.5 |
| Main | 0 | 3 | 3.5917 | 3.6140 | −38.7 |
| Main | 150 | 1 | 3.4717 | 3.5756 | −117.9 |
| Main | 150 | 2 | 3.5406 | 3.5546 | −93.9 |
| Main | 150 | 3 | 3.5502 | 3.5383 | −97.3 |
| Main | 300 | 1 | 3.3737 | 3.4857 | −211.9 |
| Main | 300 | 2 | 3.4422 | 3.4919 | −174.5 |
| Main | 300 | 3 | 3.4623 | 3.4371 | −191.8 |
| Small | 300 | 1 | 3.4949 | 2.9324 | −250.0 |
| Small | 300 | 2 | 3.3779 | 3.2116 | −169.0 |

### The amplitudes against DFT's forces

The displaced supercells also test the amplitudes. DFT's forces F do the work W = −F·u against the displacements u, which for harmonic motion is twice the energy E above rest. So 2E − W/2 is the quadratic part of DFT's energy, which should equal the potential's harmonic energy, and W/2 − E is the quartic part.

| T (K) | Pattern | Potential's harmonic energy (eV) | E, mean of the pair (eV) | W, mean of the pair (eV) | Quadratic part (eV) | Quartic part (eV) |
| --- | --- | --- | --- | --- | --- | --- |
| 0 | 1 | 1.228 | 1.156 | 2.351 | 1.137 | 0.019 |
| 0 | 2 | 1.228 | 1.117 | 2.198 | 1.136 | −0.019 |
| 0 | 3 | 1.228 | 1.129 | 2.243 | 1.136 | −0.007 |
| 150 | 1 | 1.998 | 1.920 | 3.894 | 1.893 | 0.027 |
| 150 | 2 | 1.998 | 1.848 | 3.651 | 1.870 | −0.023 |
| 150 | 3 | 1.998 | 1.882 | 3.748 | 1.890 | −0.008 |
| 300 | 1 | 3.216 | 3.133 | 6.363 | 3.085 | 0.049 |
| 300 | 2 | 3.216 | 3.025 | 6.032 | 3.035 | −0.009 |
| 300 | 3 | 3.216 | 3.068 | 6.109 | 3.082 | −0.014 |

The mean work over twice the potential's mean harmonic energy is r = 0.922 at 0 K, r = 0.942 at 150 K and r = 0.959 at 300 K. A ratio above 1, from either part, means that DFT's own amplitudes would be smaller. Their squares, and with them the shift, go as 1/√r at 0 K and nearer to 1/r when warm.

### Polar waves longer than the supercell

The Born charges haven't been calculated, so the part of the polar phonons whose waves are longer than the supercell isn't given. It would narrow the gap further.

### Thermal expansion

The gap's change with volume hasn't been calculated, so the shifts are at a fixed lattice.

### Error bars and the sum

The sampling error is the standard error over the patterns. The error from the choice of levels is the difference from the wide groups' mean shifts, of −44.7 meV at 0 K, −103.0 meV at 150 K and −192.7 meV at 300 K. The error from the size is the difference between the two supercells' wide groups at 300 K, |−192.7 − (−209.5)| = 16.8 meV, or that difference's standard error of 42.0 meV if it is more. It includes the smaller supercell's sampling noise and its coarser sum over the electrons' wave vectors, and tests no direction in which the two are equally long. At another temperature it is multiplied by the ratio of the wide groups' shifts, capped at 2. The error from the amplitudes is the shift times |1/√r − 1| at 0 K, and times |1/r − 1| above.

| T (K) | Sampling (meV) | Choice of levels (meV) | Supercell's size, by the wider groups (meV) | Amplitudes (meV) | In quadrature (meV) | DFT's restoring work over the harmonic one |
| --- | --- | --- | --- | --- | --- | --- |
| 0 | 4.5 | 3.7 | 9.7 | 1.7 | 11.5 | 0.92 |
| 150 | 8.9 | 13.2 | 22.4 | 5.5 | 28.1 | 0.94 |
| 300 | 7.7 | 16.4 | 42.0 | 7.5 | 46.3 | 0.96 |

| T (K) | In the supercell (meV) |
| --- | --- |
| 0 | −41 ± 11 |
| 150 | −90 ± 28 |
| 300 | −176 ± 46 |

Between 150 and 300 K the slope is (−176 − (−90))/150 = −0.573 meV/K. The patterns' own slopes in the supercell are −0.547, −0.589 and −0.594 meV/K, with a standard error of 0.015. The errors from the levels, the size and the amplitudes change between those temperatures by 0.021, 0.130 and 0.013 meV/K, and all four in quadrature give ±0.133 meV/K.

If one phonon of energy E did it all, the supercell's shift would be A coth(E/2kT). A least-squares fit to the three temperatures gives A = −40.5 meV and E = 12.2 meV, and misses by at most 2.4 meV. Fitted one at a time, the patterns give 13.0, 13.1 and 10.1 meV, a standard error of 1.0. Fitted in the same way, the wider groups of levels give 12.3. The supercell's mean phonon has 23.1 meV.

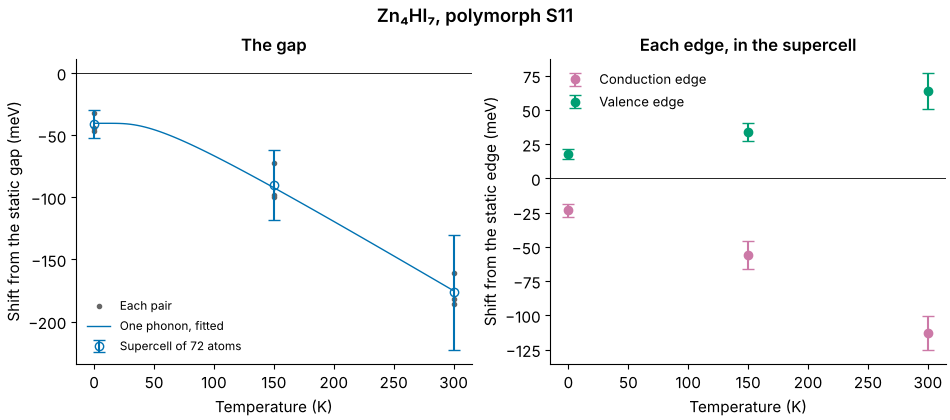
The gap's shift from its value with the atoms at rest, with its error bars (left), and each edge's shift in the main supercell, with its standard error (right).

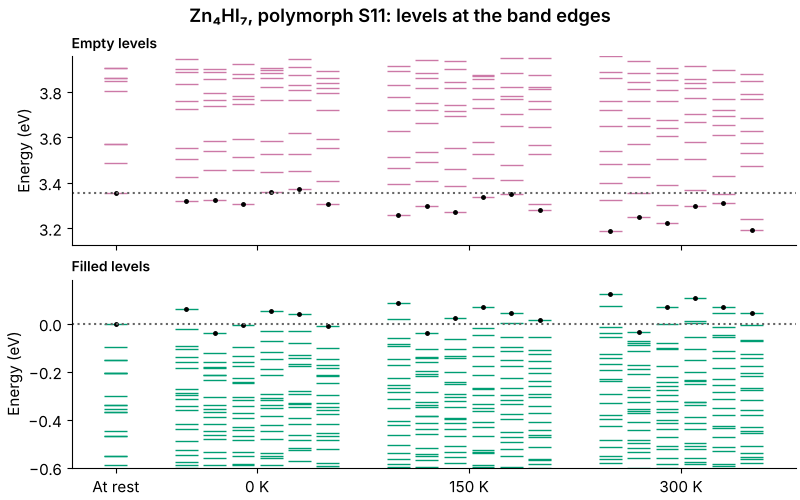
The levels at each band edge's wave vector in the main supercell, at rest and in each displaced arrangement that is used, measured from the highest filled level at rest. Black dots are the means that stand for the edges, and the dotted lines are those at rest.

### Limits

No bar covers the functional's error in the coupling. Self-trapping and spin–orbit coupling are left out. Each edge is followed at one wave vector, and another may pass it.

With spin–orbit coupling this polymorph's edges, and their masses, may not be those followed here, which no bar covers.

The polar waves longer than the supercell are left out, and would narrow the gap further.

Thermal expansion is left out.

Harmonic motion would pass 25 pm at 600 K, so no harmonic displacements were made above 300 K.

### Wall time and hardware

Phonons by finite displacements in PET-MAD, supercells of 72 and 24 atoms: 45 s of wall time on 16 virtual x86-64 CPUs (AMD EPYC), loading included
VASP, r²SCAN+rVV10, self-consistent supercell of 72 atoms: a median of 17 min of wall time each (11 to 59 over 19 runs, to the nearest minute), on 60 virtual x86-64 CPUs of shared hosts
VASP, r²SCAN+rVV10, self-consistent supercell of 24 atoms: a median of 3 min of wall time each (2 to 3 over 5 runs, to the nearest minute), on 16 virtual x86-64 CPUs of shared hosts

## Absorption with the atoms in motion, of Zn4HI7 in polymorph S11

Structure: S11 (P1), 24 atoms

Displacing a supercell's atoms lets light drive transitions that the static crystal forbids, by momentum or by symmetry, and it shifts and smears the allowed ones. So the independent-particle spectrum of the main supercell of 72 atoms, from the calculation of the gap against temperature, is compared at rest and as displaced for 300 K. Each is VASP's, in r²SCAN+rVV10 at the held density, on a 2×2×2 mesh of 4 distinct wave vectors, with Gaussians of 0.1 eV. It is used up to 6.21 eV, within which the empty bands cover every transition. The density comes from one wave vector and the mesh need not have the crystal's symmetry, so directions that should be alike can differ a little.

### At rest

The least gap on the mesh is 3.4742 eV. VASP printed these diagonal components:

```
  frequency dependent IMAGINARY DIELECTRIC FUNCTION (independent particle, no local field effects) density-density
     E(ev)      X         Y         Z
    2.500000    0.000000    0.000000    0.000000
    2.600000    0.000000    0.000000    0.000000
    2.700000    0.000000    0.000000    0.000000
    2.800000    0.000000    0.000000    0.000000
    2.900000    0.000000    0.000000    0.000000
    3.000000    0.000000    0.000000    0.000000
    3.100000    0.000000    0.000000    0.000000
    3.200000    0.000021    0.000007    0.000040
    3.300000    0.002983    0.000918    0.005535
    3.400000    0.063638    0.019916    0.107693
    3.500000    0.303056    0.108615    0.363741
    3.600000    0.537811    0.300530    0.552849
    3.700000    0.592711    0.575061    0.796008
    3.800000    1.016343    0.871538    0.954558
    3.900000    1.533940    1.116321    1.184785
    4.000000    1.934054    1.412696    1.833393
    4.100000    2.129404    1.628253    2.328262
    4.200000    3.074481    2.284983    2.863650
    4.300000    3.659730    2.701983    3.190699
    4.400000    3.868884    2.899202    3.563328
    4.500000    3.963471    3.185183    4.013483
    4.600000    3.949456    3.859847    4.471557
    4.700000    4.011841    4.384895    4.947716
    4.800000    4.005768    4.817421    5.447718
    4.900000    4.006058    4.526486    5.705154
    5.000000    4.640530    4.308501    5.755335
    5.100000    5.264431    4.454591    5.952733
    5.200000    4.748189    4.284388    5.777595
    5.300000    4.614928    4.277433    6.277969
    5.400000    4.357014    4.771839    6.242799
    5.500000    4.100836    5.494340    6.229030
    5.600000    4.160356    5.512117    6.325913
    5.700000    3.800260    5.032838    5.562148
    5.800000    3.690574    5.070225    5.826067
    5.900000    3.948410    5.372423    6.068929
    6.000000    4.381518    5.865697    6.399850
    6.100000    4.357001    6.452938    6.066026
    6.200000    4.470183    6.452550    6.162705
```

### At 300 K, pattern 1, forward

The least gap on the mesh is 3.1565 eV. VASP printed these diagonal components:

```
  frequency dependent IMAGINARY DIELECTRIC FUNCTION (independent particle, no local field effects) density-density
     E(ev)      X         Y         Z
    2.500000    0.000000    0.000000    0.000000
    2.600000    0.000000    0.000000    0.000000
    2.700000    0.000000    0.000000    0.000000
    2.800000    0.000000    0.000000    0.000000
    2.900000    0.000080    0.000029    0.000110
    3.000000    0.005332    0.002066    0.007361
    3.100000    0.055794    0.025572    0.074462
    3.200000    0.144091    0.084476    0.168518
    3.300000    0.262732    0.158731    0.306399
    3.400000    0.456036    0.339003    0.521126
    3.500000    0.721418    0.575606    0.689520
    3.600000    0.928204    0.863003    0.862164
    3.700000    1.210206    1.007610    1.076523
    3.800000    1.687684    1.317722    1.431041
    3.900000    2.082498    1.789969    1.782393
    4.000000    2.759686    2.163334    2.427490
    4.100000    3.542707    2.482926    2.878285
    4.200000    3.613239    2.916130    3.205649
    4.300000    3.637468    3.289464    3.671184
    4.400000    3.814650    3.559620    4.247917
    4.500000    3.884511    3.747608    4.652844
    4.600000    4.152335    3.956247    4.827254
    4.700000    4.053803    3.930835    5.195704
    4.800000    4.047928    4.007394    5.392897
    4.900000    4.194451    3.950768    5.582979
    5.000000    4.208181    3.897730    5.929057
    5.100000    4.180344    4.093457    5.976393
    5.200000    3.995739    4.138375    6.033145
    5.300000    3.851069    4.237633    5.955663
    5.400000    3.934771    4.467886    5.931107
    5.500000    4.081393    4.530343    5.992298
    5.600000    4.198067    4.762459    6.177494
    5.700000    4.397938    5.085406    6.559784
    5.800000    4.565649    5.200216    6.666578
    5.900000    4.686622    5.564820    6.449769
    6.000000    4.702704    5.897669    6.432456
    6.100000    4.868294    6.002463    6.573427
    6.200000    4.974866    6.260890    6.844109
```

### At 300 K, pattern 1, reversed

The least gap on the mesh is 3.2946 eV. VASP printed these diagonal components:

```
  frequency dependent IMAGINARY DIELECTRIC FUNCTION (independent particle, no local field effects) density-density
     E(ev)      X         Y         Z
    2.500000    0.000000    0.000000    0.000000
    2.600000    0.000000    0.000000    0.000000
    2.700000    0.000000    0.000000    0.000000
    2.800000    0.000000    0.000000    0.000000
    2.900000    0.000000    0.000000    0.000000
    3.000000    0.000001    0.000002    0.000002
    3.100000    0.000294    0.000330    0.000445
    3.200000    0.013341    0.010877    0.023739
    3.300000    0.181241    0.116494    0.257568
    3.400000    0.695141    0.443953    0.699953
    3.500000    1.037797    0.810869    0.968850
    3.600000    1.330422    1.090675    1.278671
    3.700000    1.628431    1.251921    1.649610
    3.800000    2.027339    1.490577    2.040000
    3.900000    2.513503    1.875176    2.680764
    4.000000    2.971450    2.319505    3.309539
    4.100000    3.236294    2.647068    3.616009
    4.200000    3.334724    2.830589    3.686131
    4.300000    3.330042    2.998794    3.797389
    4.400000    3.375858    3.511797    3.784192
    4.500000    3.518655    4.049246    4.013439
    4.600000    3.860229    4.444622    4.656971
    4.700000    4.148219    4.836592    4.937213
    4.800000    4.195155    4.898090    4.712584
    4.900000    4.520525    4.660743    4.861474
    5.000000    4.523404    4.715402    5.108687
    5.100000    4.346548    4.933039    5.388924
    5.200000    4.405774    5.201762    5.508645
    5.300000    4.435861    5.330515    5.515099
    5.400000    4.239687    5.235316    5.302809
    5.500000    4.078988    5.205653    5.383244
    5.600000    3.963993    5.318240    5.568681
    5.700000    3.781239    5.534170    5.529456
    5.800000    3.911284    5.732239    5.540726
    5.900000    4.067125    5.913552    5.621468
    6.000000    4.222901    6.019800    5.911849
    6.100000    4.528641    6.400949    6.155345
    6.200000    4.830950    7.050741    6.396625
```

### At 300 K, pattern 2, forward

The least gap on the mesh is 3.2423 eV. VASP printed these diagonal components:

```
  frequency dependent IMAGINARY DIELECTRIC FUNCTION (independent particle, no local field effects) density-density
     E(ev)      X         Y         Z
    2.500000    0.000000    0.000000    0.000000
    2.600000    0.000000    0.000000    0.000000
    2.700000    0.000000    0.000000    0.000000
    2.800000    0.000000    0.000000    0.000000
    2.900000    0.000001    0.000000    0.000000
    3.000000    0.000266    0.000043    0.000176
    3.100000    0.015388    0.002863    0.012543
    3.200000    0.140681    0.034239    0.148992
    3.300000    0.312405    0.137278    0.422869
    3.400000    0.465767    0.406901    0.635223
    3.500000    0.764651    0.692112    0.921239
    3.600000    1.158530    0.961896    1.301321
    3.700000    1.597376    1.299077    1.689593
    3.800000    2.174796    1.550667    2.086873
    3.900000    2.594372    1.837981    2.584732
    4.000000    2.893648    2.173211    3.021905
    4.100000    3.242054    2.543056    3.408015
    4.200000    3.445013    2.818064    3.735410
    4.300000    3.665619    3.094019    3.923150
    4.400000    3.876257    3.472949    3.986351
    4.500000    4.035315    4.075208    4.414286
    4.600000    4.073650    4.660619    5.140014
    4.700000    4.215168    4.735323    5.402982
    4.800000    4.269327    4.667416    5.381464
    4.900000    4.507479    4.641808    5.546354
    5.000000    4.744621    4.566044    5.573458
    5.100000    4.543263    4.742536    5.677147
    5.200000    4.239126    5.011715    5.961557
    5.300000    4.125409    5.374444    5.923736
    5.400000    4.048897    5.421529    6.054262
    5.500000    4.134979    5.457781    6.036110
    5.600000    4.020511    5.301348    5.716255
    5.700000    3.939100    5.205400    5.484742
    5.800000    4.055776    5.521062    5.467847
    5.900000    4.243889    5.968202    5.635688
    6.000000    4.263225    6.311096    5.648588
    6.100000    4.440445    6.731155    5.810913
    6.200000    4.776816    7.011965    6.180722
```

### At 300 K, pattern 2, reversed

The least gap on the mesh is 3.2296 eV. VASP printed these diagonal components:

```
  frequency dependent IMAGINARY DIELECTRIC FUNCTION (independent particle, no local field effects) density-density
     E(ev)      X         Y         Z
    2.500000    0.000000    0.000000    0.000000
    2.600000    0.000000    0.000000    0.000000
    2.700000    0.000000    0.000000    0.000000
    2.800000    0.000000    0.000000    0.000000
    2.900000    0.000000    0.000000    0.000001
    3.000000    0.000096    0.000137    0.000279
    3.100000    0.005078    0.006565    0.013181
    3.200000    0.044279    0.051412    0.092591
    3.300000    0.141396    0.127761    0.179665
    3.400000    0.356777    0.251788    0.360961
    3.500000    0.653192    0.464907    0.613903
    3.600000    1.093165    0.778063    0.978522
    3.700000    1.375414    1.082988    1.246144
    3.800000    1.726569    1.417749    1.620868
    3.900000    2.184471    1.685720    1.953314
    4.000000    2.666132    1.906454    2.378833
    4.100000    3.130368    2.351283    2.688097
    4.200000    3.443401    2.728420    2.919168
    4.300000    3.869815    2.974488    3.283260
    4.400000    4.086904    3.537022    3.671617
    4.500000    4.002861    3.886686    4.081589
    4.600000    3.835555    4.002656    4.676668
    4.700000    3.942094    3.973916    5.001072
    4.800000    4.182388    4.313274    5.556324
    4.900000    4.448755    4.413390    5.949739
    5.000000    4.759321    4.248354    6.243974
    5.100000    4.831535    4.111818    6.264113
    5.200000    4.383881    4.267540    5.950386
    5.300000    4.047579    4.256983    5.717541
    5.400000    3.975890    4.385216    5.593881
    5.500000    4.008606    4.744797    5.691804
    5.600000    4.066974    4.799689    5.942986
    5.700000    4.231629    4.894709    6.156769
    5.800000    4.344391    5.142016    6.164875
    5.900000    4.479238    5.388981    6.118975
    6.000000    4.551344    5.530671    6.299436
    6.100000    4.742155    5.748553    6.602582
    6.200000    5.136021    6.175401    6.505235
```

### The onset and the weight

VASP's data file has the same curves more finely. Averaged over the three directions, over steps of 0.02 eV, and over each pair of arrangements, they are:

```
E (eV), at rest, pattern 1, pattern 2
2.92 0.0000 0.0001 0.0000
2.94 0.0000 0.0002 0.0000
2.96 0.0000 0.0006 0.0000
2.98 0.0000 0.0013 0.0001
3.00 0.0000 0.0025 0.0002
3.02 0.0000 0.0046 0.0004
3.04 0.0000 0.0079 0.0011
3.06 0.0000 0.0126 0.0024
3.08 0.0000 0.0187 0.0049
3.10 0.0000 0.0262 0.0095
3.12 0.0000 0.0347 0.0168
3.14 0.0000 0.0437 0.0278
3.16 0.0000 0.0531 0.0431
3.18 0.0000 0.0630 0.0625
3.20 0.0000 0.0743 0.0855
3.22 0.0001 0.0886 0.1109
3.24 0.0002 0.1078 0.1374
3.26 0.0006 0.1342 0.1643
3.28 0.0014 0.1694 0.1917
3.30 0.0032 0.2144 0.2204
3.32 0.0069 0.2688 0.2516
3.34 0.0134 0.3302 0.2863
3.36 0.0242 0.3958 0.3251
3.38 0.0408 0.4619 0.3675
3.40 0.0642 0.5256 0.4131
3.42 0.0945 0.5854 0.4610
3.44 0.1308 0.6415 0.5115
3.46 0.1715 0.6950 0.5651
3.48 0.2146 0.7476 0.6228
3.50 0.2584 0.8007 0.6853
3.52 0.3021 0.8545 0.7528
3.54 0.3450 0.9081 0.8244
3.56 0.3867 0.9606 0.8984
3.58 0.4265 1.0109 0.9726
3.60 0.4635 1.0588 1.0451
3.62 0.4977 1.1049 1.1148
3.64 0.5305 1.1508 1.1819
3.66 0.5652 1.1982 1.2476
3.68 0.6058 1.2489 1.3137
3.70 0.6552 1.3044 1.3820
3.72 0.7132 1.3657 1.4536
3.74 0.7765 1.4331 1.5286
3.76 0.8395 1.5062 1.6060
3.78 0.8969 1.5841 1.6845
3.80 0.9472 1.6659 1.7629
3.82 0.9935 1.7507 1.8403
3.84 1.0431 1.8382 1.9165
3.86 1.1045 1.9287 1.9918
3.88 1.1832 2.0227 2.0663
3.90 1.2790 2.1210 2.1401
3.92 1.3854 2.2239 2.2131
3.94 1.4918 2.3310 2.2857
3.96 1.5875 2.4408 2.3583
3.98 1.6658 2.5509 2.4317
4.00 1.7259 2.6581 2.5068
4.02 1.7729 2.7591 2.5842
4.04 1.8165 2.8514 2.6633
4.06 1.8678 2.9334 2.7427
4.08 1.9368 3.0050 2.8202
4.10 2.0303 3.0667 2.8934
4.12 2.1496 3.1194 2.9608
4.14 2.2907 3.1643 3.0218
4.16 2.4440 3.2022 3.0775
4.18 2.5976 3.2349 3.1300
4.20 2.7398 3.2644 3.1817
4.22 2.8625 3.2937 3.2345
4.24 2.9635 3.3258 3.2897
4.26 3.0463 3.3628 3.3474
4.28 3.1176 3.4059 3.4072
4.30 3.1841 3.4543 3.4684
4.32 3.2487 3.5065 3.5303
4.34 3.3102 3.5601 3.5920
4.36 3.3648 3.6134 3.6530
4.38 3.4090 3.6653 3.7130
4.40 3.4435 3.7156 3.7718
4.42 3.4744 3.7649 3.8301
4.44 3.5109 3.8145 3.8890
4.46 3.5623 3.8657 3.9502
4.48 3.6332 3.9198 4.0147
4.50 3.7213 3.9780 4.0828
4.52 3.8174 4.0407 4.1530
4.54 3.9094 4.1077 4.2227
4.56 3.9871 4.1775 4.2886
4.58 4.0470 4.2480 4.3475
4.60 4.0935 4.3159 4.3976
4.62 4.1376 4.3777 4.4382
4.64 4.1914 4.4301 4.4704
4.66 4.2624 4.4709 4.4968
4.68 4.3506 4.4994 4.5206
4.70 4.4480 4.5165 4.5453
4.72 4.5430 4.5250 4.5736
4.74 4.6249 4.5284 4.6067
4.76 4.6874 4.5306 4.6446
4.78 4.7301 4.5347 4.6858
4.80 4.7562 4.5426 4.7283
4.82 4.7700 4.5550 4.7704
4.84 4.7743 4.5712 4.8109
4.86 4.7706 4.5897 4.8491
4.88 4.7600 4.6092 4.8848
4.90 4.7461 4.6285 4.9177
4.92 4.7359 4.6474 4.9474
4.94 4.7392 4.6666 4.9731
4.96 4.7658 4.6868 4.9942
4.98 4.8209 4.7082 5.0106
5.00 4.9025 4.7304 5.0224
5.02 4.9999 4.7522 5.0299
5.04 5.0964 4.7725 5.0338
5.06 5.1737 4.7903 5.0346
5.08 5.2176 4.8059 5.0327
5.10 5.2215 4.8197 5.0282
5.12 5.1884 4.8328 5.0211
5.14 5.1286 4.8456 5.0112
5.16 5.0570 4.8581 4.9988
5.18 4.9893 4.8700 4.9844
5.20 4.9384 4.8804 4.9690
5.22 4.9130 4.8887 4.9539
5.24 4.9166 4.8939 4.9399
5.26 4.9473 4.8955 4.9276
5.28 4.9977 4.8932 4.9169
5.30 5.0565 4.8875 4.9077
5.32 5.1102 4.8795 4.9002
5.34 5.1469 4.8707 4.8952
5.36 5.1594 4.8625 4.8947
5.38 5.1485 4.8560 4.9004
5.40 5.1240 4.8521 4.9137
5.42 5.1022 4.8511 4.9338
5.44 5.1001 4.8531 4.9580
5.46 5.1296 4.8584 4.9819
5.48 5.1915 4.8669 5.0008
5.50 5.2748 4.8789 5.0118
5.52 5.3591 4.8946 5.0136
5.54 5.4208 4.9144 5.0078
5.56 5.4409 4.9385 4.9973
5.58 5.4099 4.9668 4.9854
5.60 5.3306 4.9983 4.9748
5.62 5.2166 5.0313 4.9677
5.64 5.0881 5.0641 4.9649
5.66 4.9662 5.0948 4.9671
5.68 4.8672 5.1226 4.9740
5.70 4.8006 5.1479 4.9857
5.72 4.7678 5.1718 5.0018
5.74 4.7647 5.1955 5.0225
5.76 4.7843 5.2198 5.0483
5.78 4.8191 5.2446 5.0795
5.80 4.8625 5.2694 5.1163
5.82 4.9101 5.2934 5.1572
5.84 4.9594 5.3163 5.1996
5.86 5.0107 5.3385 5.2402
5.88 5.0665 5.3607 5.2760
5.90 5.1306 5.3840 5.3055
5.92 5.2061 5.4091 5.3293
5.94 5.2924 5.4364 5.3504
5.96 5.3845 5.4658 5.3727
5.98 5.4730 5.4974 5.4000
6.00 5.5476 5.5314 5.4346
6.02 5.6002 5.5682 5.4769
6.04 5.6284 5.6084 5.5252
6.06 5.6360 5.6528 5.5766
6.08 5.6318 5.7018 5.6284
6.10 5.6257 5.7551 5.6793
6.12 5.6254 5.8120 5.7296
6.14 5.6343 5.8714 5.7817
6.16 5.6515 5.9327 5.8378
6.18 5.6731 5.9953 5.8990
```

Each is summed from zero, a row standing for 0.01 eV on either side, and the table gives the photon energy by which the area reaches each value. Areas are used since the mesh leaves spikes in the curve itself.

| Area under ε₂ from zero (eV) | Reached at rest by (eV) | At 300 K, pattern 1 (eV) | At 300 K, pattern 2 (eV) | Shift (meV) |
| --- | --- | --- | --- | --- |
| 0.01 | 3.464 | 3.243 | 3.250 | −218 ± 4 |
| 0.03 | 3.540 | 3.340 | 3.342 | −199 ± 1 |
| 0.1 | 3.685 | 3.471 | 3.493 | −203 ± 11 |
| 0.3 | 3.901 | 3.674 | 3.691 | −218 ± 8 |
| 1 | 4.244 | 4.034 | 4.040 | −207 ± 3 |
| 3 | 4.770 | 4.599 | 4.604 | −168 ± 2 |

The area in each window, in eV, shows how the motion changes the absorption there.

| Window (eV) | At rest | At 300 K |
| --- | --- | --- |
| 3.0 to 3.5 | 0.0179 | 0.1133 ± 0.0088 |
| 3.5 to 4.0 | 0.4335 | 0.7890 ± 0.0032 |
| 4.0 to 4.5 | 1.4100 | 1.6725 ± 0.0113 |
| 4.5 to 5.0 | 2.2356 | 2.2769 ± 0.0397 |
| 5.0 to 5.5 | 2.5429 | 2.4543 ± 0.0294 |
| 5.5 to 6.0 | 2.5549 | 2.5794 ± 0.0202 |

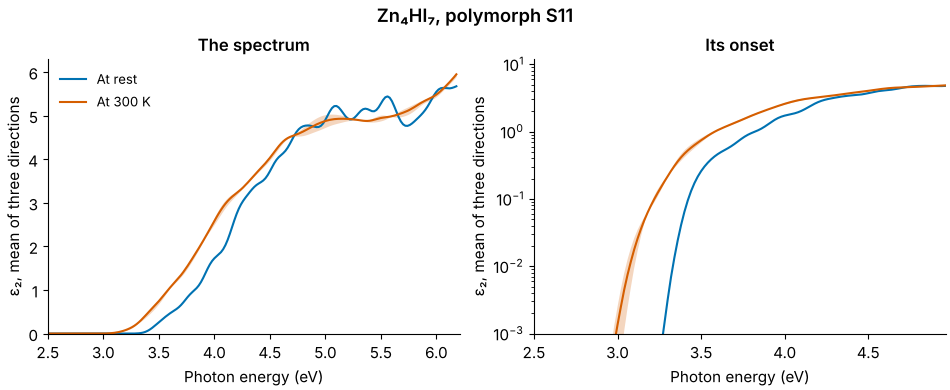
The imaginary part of the permittivity in a supercell of 72 atoms, at rest and displaced as at 300 K, on a linear and a logarithmic scale. The shading spans the two pairs of arrangements. Both curves have the same Gaussian smearing of 0.1 eV.

### Limits

The mesh's least gap at rest is 3.47 eV, against 3.36 eV at the wave vectors where the gap's shift is followed. A mesh this coarse can leave false peaks in either curve, and no finer one was tried.

The smallest areas can follow the smearing's tail and each arrangement's outermost levels, whose least gaps on the mesh are 3.16, 3.29, 3.24 and 3.23 eV. Those depend on the supercell's size, so these shifts aren't the gap's.

Electrons and holes don't interact, the gap is that of r²SCAN+rVV10, and spin–orbit coupling, thermal expansion and polar waves longer than the supercell are left out.

The bars are half the difference between two pairs of arrangements, and at least one in the last digit. They cover sampling alone, and two pairs can agree by chance.

The displacements are those of PET-MAD's harmonic phonons, and DFT's restoring work on them is 0.96 times the harmonic one.

### Wall time and hardware

VASP, r²SCAN+rVV10, self-consistent density and optical spectrum of a supercell of 72 atoms: a median of 13 min of wall time each (9 to 18 over 5 runs, to the nearest minute), on 60 virtual x86-64 CPUs of shared hosts, with one rank on each or on every other one

## Molecular dynamics of Zn4HI7, polymorph S11

Classical molecular dynamics in a learned interatomic potential, by velocity Verlet with stochastic rescaling of the velocities and of the cell, which sample the constant-temperature, constant-pressure ensemble. It asks whether the structure survives heat, where it melts, and how its atoms move. The nuclei are classical, which overstates the heat capacity and the expansion of light or stiffly bound atoms near room temperature, and understates their motion. The potential has no explicit electrons. The runs last tens of picoseconds in small boxes, so surviving them shows that nothing happens quickly, and says nothing of slow decomposition.

### The box

Relaxed again in the learned potential, the cell has 24 atoms, with a = 5.348, b = 7.391 and c = 21.957 Å, α = 91.3°, β = 96.1° and γ = 110.4°. Its volume is 33.643 Å³ per atom, 1.3% less than in r²SCAN+rVV10. This is the smallest cell with its shortest edges, and all directions below refer to it.

| Atom | Element | x | y | z |
| --- | --- | --- | --- | --- |
| 1 | H | 0.6490 | 0.2403 | 0.3086 |
| 2 | H | 0.9561 | 0.1254 | 0.0648 |
| 3 | Zn | 0.1749 | 0.2038 | 0.0146 |
| 4 | Zn | 0.7832 | 0.1335 | 0.2611 |
| 5 | Zn | 0.8826 | 0.8022 | 0.7544 |
| 6 | Zn | 0.0601 | 0.3596 | 0.4861 |
| 7 | Zn | 0.8208 | 0.2329 | 0.1120 |
| 8 | Zn | 0.5410 | 0.0105 | 0.8849 |
| 9 | Zn | 0.4293 | 0.1629 | 0.3587 |
| 10 | Zn | 0.2288 | 0.5931 | 0.6267 |
| 11 | I | 0.9600 | 0.4864 | 0.7202 |
| 12 | I | 0.6173 | 0.4799 | 0.0622 |
| 13 | I | 0.2851 | 0.8982 | 0.9806 |
| 14 | I | 0.4552 | 0.9587 | 0.1622 |
| 15 | I | 0.3036 | 0.1119 | 0.7882 |
| 16 | I | 0.9640 | 0.3207 | 0.9176 |
| 17 | I | 0.1485 | 0.4077 | 0.2109 |
| 18 | I | 0.6246 | 0.6975 | 0.8499 |
| 19 | I | 0.3270 | 0.4722 | 0.3921 |
| 20 | I | 0.3125 | 0.2837 | 0.5860 |
| 21 | I | 0.6357 | 0.0495 | 0.4570 |
| 22 | I | 0.9760 | 0.6693 | 0.5268 |
| 23 | I | 0.6495 | 0.9039 | 0.6572 |
| 24 | I | 0.9864 | 0.8872 | 0.3114 |

It was repeated 3×3×1 times, which gives 216 atoms and a box 14.9 Å wide at its narrowest. The time step was 0.8 fs, set by the lightest atom.

### Heating until it flows

Three independent runs began at 100 K and were heated at 20 K/ps at zero pressure, with the cell free to change size and shape. The first run's table has every element. Each row is a mean over 2 ps. An element's order is the projection of its 20 strongest Bragg amplitudes on those of the crystal at rest, Re Σ F(hkl) F₀(hkl)* / Σ |F₀(hkl)|². Vibration lowers it gently, and melting takes it to 0. Its move is the mean squared shift, in Å², of its atoms' mean positions since two rows before. The order counts as lost from where its mean over the atoms stays under 0.25, which sliding layers or turning groups can bring about too. The box flows from where every element's move stays over 1.5 Å².

| T (K) | Enthalpy (meV/atom) | V (Å³/atom) | H order | Zn order | I order | Mean order | H move | Zn move | I move |
| --- | --- | --- | --- | --- | --- | --- | --- | --- | --- |
| 120 | 0.0 | 33.738 | 0.98 | 0.97 | 0.95 | 0.96 | 0.00 | 0.00 | 0.00 |
| 159 | 9.6 | 33.638 | 0.97 | 0.96 | 0.93 | 0.94 | 0.00 | 0.00 | 0.00 |
| 199 | 20.9 | 34.157 | 0.96 | 0.94 | 0.92 | 0.93 | 0.00 | 0.00 | 0.00 |
| 239 | 30.7 | 34.138 | 0.96 | 0.94 | 0.91 | 0.92 | 0.01 | 0.00 | 0.01 |
| 278 | 40.5 | 34.204 | 0.94 | 0.92 | 0.88 | 0.90 | 0.00 | 0.00 | 0.00 |
| 318 | 53.1 | 34.469 | 0.93 | 0.90 | 0.87 | 0.89 | 0.01 | 0.00 | 0.01 |
| 358 | 62.3 | 34.390 | 0.94 | 0.90 | 0.85 | 0.87 | 0.01 | 0.01 | 0.01 |
| 397 | 69.7 | 34.107 | 0.93 | 0.89 | 0.85 | 0.87 | 0.01 | 0.01 | 0.01 |
| 437 | 83.5 | 34.483 | 0.93 | 0.89 | 0.84 | 0.86 | 0.01 | 0.01 | 0.01 |
| 477 | 88.4 | 34.519 | 0.93 | 0.88 | 0.83 | 0.85 | 0.01 | 0.01 | 0.01 |
| 516 | 101.9 | 34.788 | 0.91 | 0.86 | 0.80 | 0.83 | 0.02 | 0.01 | 0.02 |
| 556 | 118.8 | 34.966 | 0.90 | 0.86 | 0.80 | 0.83 | 0.02 | 0.01 | 0.01 |
| 596 | 123.7 | 34.238 | 0.90 | 0.85 | 0.78 | 0.81 | 0.02 | 0.01 | 0.01 |
| 636 | 138.3 | 34.153 | 0.91 | 0.84 | 0.76 | 0.80 | 0.01 | 0.01 | 0.02 |
| 675 | 152.8 | 34.620 | 0.89 | 0.82 | 0.74 | 0.78 | 0.02 | 0.02 | 0.02 |
| 715 | 151.3 | 34.527 | 0.89 | 0.83 | 0.75 | 0.79 | 0.03 | 0.02 | 0.02 |
| 755 | 173.6 | 35.530 | 0.88 | 0.82 | 0.73 | 0.77 | 0.03 | 0.02 | 0.02 |
| 794 | 179.7 | 35.616 | 0.87 | 0.80 | 0.71 | 0.75 | 0.03 | 0.02 | 0.02 |
| 834 | 198.2 | 35.321 | 0.85 | 0.77 | 0.68 | 0.73 | 0.03 | 0.02 | 0.02 |
| 874 | 221.8 | 35.819 | 0.85 | 0.71 | 0.66 | 0.69 | 0.04 | 0.22 | 0.04 |
| 913 | 236.2 | 36.278 | 0.80 | 0.68 | 0.63 | 0.66 | 0.09 | 0.30 | 0.06 |
| 953 | 246.4 | 36.854 | 0.81 | 0.58 | 0.60 | 0.61 | 0.08 | 0.46 | 0.08 |
| 993 | 263.9 | 36.813 | 0.80 | 0.55 | 0.60 | 0.60 | 0.18 | 0.61 | 0.10 |
| 1032 | 278.1 | 36.629 | 0.76 | 0.49 | 0.53 | 0.54 | 0.28 | 0.90 | 0.20 |
| 1072 | 287.6 | 37.105 | 0.78 | 0.46 | 0.51 | 0.52 | 0.18 | 0.77 | 0.15 |
| 1112 | 302.7 | 36.938 | 0.71 | 0.38 | 0.46 | 0.45 | 0.33 | 1.26 | 0.24 |
| 1151 | 342.1 | 37.955 | 0.64 | 0.22 | 0.41 | 0.36 | 0.62 | 1.69 | 0.34 |
| 1191 | 372.9 | 39.403 | 0.39 | 0.14 | 0.20 | 0.20 | 1.58 | 3.09 | 1.15 |
| 1231 | 396.9 | 41.536 | 0.33 | 0.06 | 0.14 | 0.13 | 4.00 | 4.25 | 2.73 |
| 1270 | 427.9 | 43.159 | 0.11 | 0.05 | 0.03 | 0.04 | 7.10 | 6.37 | 5.27 |
| 1310 | 425.4 | 44.133 | -0.01 | 0.04 | 0.02 | 0.02 | 10.60 | 9.71 | 9.24 |
| 1350 | 444.3 | 44.783 | -0.03 | 0.00 | -0.01 | -0.01 | 10.74 | 10.15 | 9.31 |
| 1389 | 472.1 | 45.162 | -0.01 | 0.00 | -0.02 | -0.01 | 12.27 | 10.82 | 8.34 |
| 1429 | 490.1 | 47.148 | 0.03 | -0.02 | -0.01 | -0.01 | 17.27 | 13.27 | 10.00 |

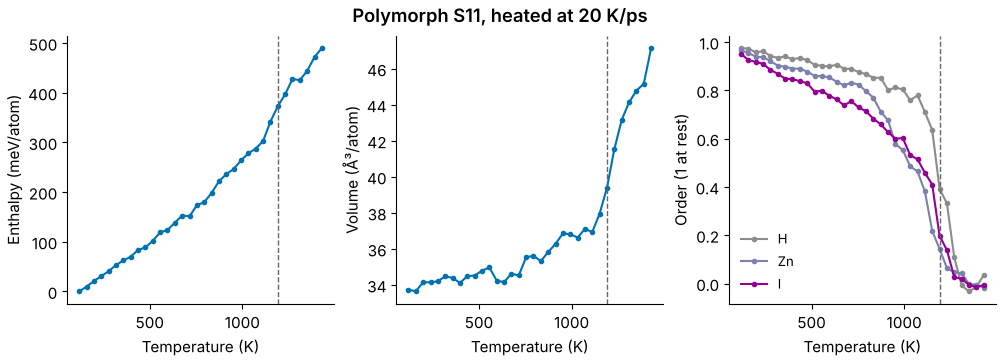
The enthalpy (from the first point), volume and each element's order as polymorph S11 is heated at 20 K/ps in the learned potential. The dashed line, at 1191 K, is where the order's mean over the atoms falls under 0.25 for good.

Heated at 20 K/ps, the crystal lost its order at about 1191 K, and all its atoms flowed from about 1231 K. A perfect crystal with no surface superheats at this rate, so it would melt below where it flowed.

Another run, with the order's mean over the atoms, and the least move among the elements:

| T (K) | Enthalpy (meV/atom) | V (Å³/atom) | Mean order | Move |
| --- | --- | --- | --- | --- |
| 120 | 0.0 | 33.993 | 0.97 | 0.00 |
| 159 | 9.9 | 34.185 | 0.95 | 0.00 |
| 199 | 20.6 | 34.089 | 0.94 | 0.00 |
| 239 | 30.0 | 33.990 | 0.93 | 0.00 |
| 278 | 40.6 | 34.325 | 0.92 | 0.00 |
| 318 | 51.0 | 34.468 | 0.91 | 0.00 |
| 358 | 61.3 | 34.731 | 0.89 | 0.01 |
| 397 | 68.9 | 34.942 | 0.89 | 0.01 |
| 437 | 79.7 | 34.627 | 0.87 | 0.01 |
| 477 | 93.0 | 34.979 | 0.86 | 0.01 |
| 516 | 104.1 | 35.175 | 0.84 | 0.01 |
| 556 | 117.4 | 35.109 | 0.84 | 0.01 |
| 596 | 123.9 | 35.083 | 0.82 | 0.01 |
| 636 | 132.3 | 35.246 | 0.80 | 0.01 |
| 675 | 150.9 | 34.885 | 0.80 | 0.02 |
| 715 | 165.9 | 35.436 | 0.78 | 0.01 |
| 755 | 166.6 | 35.630 | 0.80 | 0.02 |
| 794 | 183.9 | 35.689 | 0.78 | 0.02 |
| 834 | 196.4 | 35.678 | 0.77 | 0.03 |
| 874 | 201.0 | 36.005 | 0.74 | 0.03 |
| 913 | 234.2 | 36.553 | 0.69 | 0.07 |
| 953 | 255.2 | 36.941 | 0.61 | 0.07 |
| 993 | 272.8 | 37.122 | 0.58 | 0.12 |
| 1032 | 284.1 | 37.053 | 0.59 | 0.10 |
| 1072 | 300.5 | 38.323 | 0.51 | 0.19 |
| 1112 | 332.2 | 38.641 | 0.47 | 0.31 |
| 1151 | 351.4 | 39.584 | 0.33 | 0.97 |
| 1191 | 390.6 | 40.658 | 0.13 | 2.93 |
| 1231 | 395.1 | 42.534 | 0.07 | 4.05 |
| 1270 | 434.3 | 44.764 | 0.04 | 6.72 |
| 1310 | 465.6 | 45.471 | 0.02 | 8.83 |
| 1350 | 461.9 | 46.740 | 0.01 | 10.92 |
| 1389 | 492.7 | 46.317 | 0.01 | 12.18 |

Another run, with the order's mean over the atoms, and the least move among the elements:

| T (K) | Enthalpy (meV/atom) | V (Å³/atom) | Mean order | Move |
| --- | --- | --- | --- | --- |
| 120 | 0.0 | 34.041 | 0.96 | 0.00 |
| 159 | 10.5 | 34.079 | 0.95 | 0.00 |
| 199 | 19.8 | 34.040 | 0.94 | 0.00 |
| 239 | 31.6 | 34.408 | 0.93 | 0.00 |
| 278 | 38.7 | 34.596 | 0.91 | 0.00 |
| 318 | 48.9 | 34.893 | 0.90 | 0.00 |
| 358 | 60.0 | 34.621 | 0.89 | 0.01 |
| 397 | 74.9 | 34.592 | 0.87 | 0.01 |
| 437 | 84.7 | 34.531 | 0.87 | 0.01 |
| 477 | 99.9 | 35.022 | 0.85 | 0.01 |
| 516 | 105.4 | 34.878 | 0.84 | 0.01 |
| 556 | 115.8 | 35.190 | 0.83 | 0.01 |
| 596 | 128.4 | 35.099 | 0.83 | 0.01 |
| 636 | 135.4 | 35.560 | 0.81 | 0.01 |
| 675 | 151.7 | 35.929 | 0.81 | 0.02 |
| 715 | 167.4 | 36.302 | 0.78 | 0.01 |
| 755 | 162.7 | 35.277 | 0.79 | 0.03 |
| 794 | 176.1 | 35.375 | 0.77 | 0.03 |
| 834 | 191.8 | 36.137 | 0.77 | 0.04 |
| 874 | 212.3 | 35.831 | 0.75 | 0.03 |
| 913 | 213.0 | 35.842 | 0.74 | 0.02 |
| 953 | 220.2 | 36.684 | 0.72 | 0.03 |
| 993 | 232.0 | 36.477 | 0.71 | 0.03 |
| 1032 | 265.3 | 36.730 | 0.67 | 0.04 |
| 1072 | 278.8 | 37.451 | 0.61 | 0.09 |
| 1112 | 295.7 | 38.210 | 0.56 | 0.13 |
| 1151 | 310.3 | 38.284 | 0.50 | 0.30 |
| 1191 | 350.2 | 38.419 | 0.47 | 0.25 |
| 1231 | 368.7 | 38.632 | 0.30 | 0.97 |
| 1270 | 397.0 | 40.051 | 0.16 | 2.22 |
| 1310 | 413.5 | 41.002 | 0.05 | 4.82 |
| 1350 | 434.7 | 42.776 | 0.03 | 6.10 |
| 1389 | 467.7 | 45.363 | 0.01 | 9.96 |
| 1429 | 487.6 | 45.572 | 0.01 | 10.86 |
| 1469 | 493.2 | 47.036 | 0.02 | 10.99 |

Read in the same way, the runs give:

| Run | Order lost (K) | Flows (K) |
| --- | --- | --- |
| 1 | 1191 | 1231 |
| 2 | 1191 | 1191 |
| 3 | 1270 | 1270 |

Over 3 independent heating runs the order was lost at 1217 ± 26 K. That error is the runs' scatter, and leaves out the potential's own. It is the standard error of the mean, or half the step between rows if that is larger.

### The crystal beside its own melt

A second copy of the box was melted, and cooled to 870 K. That melt and the crystal were each followed there for 4 ps at zero pressure. The enthalpy is from the crystal at rest. Errors are from five blocks, and are doubled, since blocks so short are correlated.

|  | Enthalpy (meV/atom) | V (Å³/atom) |
| --- | --- | --- |
| Crystal | 242.8 ± 4.2 | 35.313 ± 0.264 |
| Melt | 341.4 ± 4.0 | 44.326 ± 0.445 |

So the heat of melting at that temperature is 341.4 − 242.8 = 99 ± 6 meV per atom, and the volume changes by 44.326/35.313 − 1 = 26%. A melt that is thick at that temperature may not have had time to settle, which those errors leave out.

A surface takes away the barrier to melting, so such a melt was stacked on a slab of the crystal 29.6 Å thick, cut across the a axis where that leaves the least dipole. That gave 648 atoms, 49.5 Å long, with two interfaces of 522 Å². Copies settled for 2 ps at each temperature and then ran for 20 ps at zero pressure. Melting takes up heat and freezing gives it out, so the enthalpy shows which side grows. The table has it in meV per atom, from the mean of each run's first three values.

| Time (ps) | 710 K | 800 K | 890 K | 980 K | 1070 K | 1160 K |
| --- | --- | --- | --- | --- | --- | --- |
| 0.5 | 4.8 | 0.1 | 2.1 | -2.6 | -5.3 | 1.3 |
| 1.5 | -3.0 | -0.9 | 0.4 | 3.1 | 4.9 | -2.4 |
| 2.5 | -1.9 | 0.8 | -2.5 | -0.6 | 0.4 | 1.1 |
| 3.5 | -0.6 | 4.1 | 4.0 | -4.9 | 5.6 | 7.5 |
| 4.5 | 1.0 | 5.9 | -1.2 | 4.6 | 8.5 | 15.9 |
| 5.5 | -3.8 | -4.3 | -10.1 | 3.2 | 7.5 | 20.2 |
| 6.5 | -4.3 | -1.1 | -4.4 | 4.0 | 1.3 | 19.1 |
| 7.5 | -6.8 | -3.7 | -2.5 | 10.9 | 7.6 | 23.1 |
| 8.5 | -9.3 | -3.9 | -3.6 | -1.7 | 14.9 | 22.5 |
| 9.5 | -16.4 | -8.9 | -2.2 | -0.2 | 16.9 | 30.9 |
| 10.5 | -17.4 | -8.9 | 4.1 | 7.2 | 20.8 | 35.1 |
| 11.5 | -17.8 | -6.3 | -0.4 | 5.9 | 14.5 | 29.1 |
| 12.5 | -16.6 | -6.2 | -6.3 | 9.7 | 12.7 | 28.0 |
| 13.5 | -17.7 | -7.2 | -11.0 | 7.9 | 18.9 | 27.8 |
| 14.5 | -18.4 | -3.6 | -10.2 | 18.8 | 14.6 | 38.9 |
| 15.5 | -18.3 | -6.0 | -4.7 | 12.2 | 23.2 | 34.9 |
| 16.5 | -16.7 | -3.9 | -7.4 | 19.4 | 30.3 | 36.5 |
| 17.5 | -16.9 | -4.9 | -4.4 | 24.4 | 21.7 | 51.1 |
| 18.5 | -17.3 | -2.8 | -4.9 | 23.8 | 18.4 | 44.5 |
| 19.5 | -14.4 | 0.7 | 2.2 | 24.7 | 12.1 | 36.8 |

The mean of the last three values, over the heat of melting of 99 meV per atom, is the run's rise, which is about the share of the box that melted between those times. It misses what melted sooner, so it can be small in a hot run whose slab has gone. Its error is from the scatter between successive values, taken 1.6 times since they are correlated. The table also gives the share of each element's atoms in the slab that ended within 1.5 Å of where they began, and the share of the melt's atoms within 0.7 Å of the crystal's lattice, carried on beyond its faces, at the start and at the end. A run melts if its rise is over 6% and over twice its error. If instead no element kept 30% of its places, its slab counts as gone, by melting while it settled, provided that a colder run melted. Otherwise it has only left its places, as sliding would do too. It grows if half the melt ends on the lattice, or if the enthalpy fell by 6% and the share on the lattice rose by 10 points, since a cold melt also gives out heat by relaxing.

| T (K) | Rise (%) | H kept (%) | Zn kept (%) | I kept (%) | Melt on the lattice (%) | Verdict |
| --- | --- | --- | --- | --- | --- | --- |
| 710 | -16 ± 3 | 86 | 81 | 90 | 2 to 2 | steady |
| 800 | -2 ± 3 | 81 | 72 | 86 | 5 to 4 | steady |
| 890 | -2 ± 4 | 81 | 67 | 80 | 2 to 3 | steady |
| 980 | 25 ± 5 | 11 | 12 | 19 | 0 to 1 | melts |
| 1070 | 18 ± 5 | 22 | 17 | 23 | 3 to 1 | melts |
| 1160 | 45 ± 6 | 3 | 3 | 1 | 2 to 2 | melts |

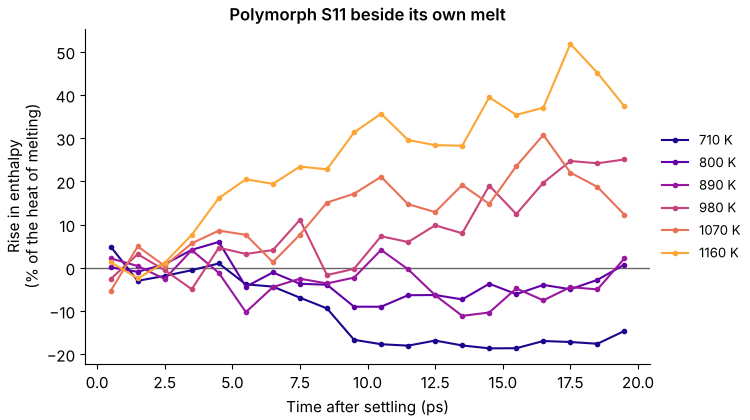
The enthalpy of a box of polymorph S11 and its melt against time, at 6 temperatures, from each run's start and as a share of the heat of melting. A rising line is melting, and a falling one is growth or a relaxing melt. A level line is a slab that neither melts nor grows, or one that has already gone.

Beside its own melt it melted from 980 K, and at 890 K did not clearly melt in 20 ps. It was never seen to grow, so the melting point may be well below 980 K, and below runs in which the slab stood. A complex crystal grows far more slowly than it melts, and a slab this thin can melt a little below the bulk. This is melting to a liquid of the same composition, and a real sample may first split into other compounds, which takes longer than any of these runs.

### Runs at fixed temperatures

Independent runs began from the crystal at rest. Each settled for 5 ps and was measured for 10 ps at zero pressure, and then ran for 10 ps in its mean cell with a weak thermostat, so that the vibrations are undisturbed. The temperatures were chosen from the runs above. The enthalpy is measured from the crystal at rest, and errors are from five blocks, taken 1.5 times since blocks so short are correlated.

| T set (K) | T found (K) | Enthalpy (meV/atom) | V (Å³/atom) | a (Å) | b (Å) | c (Å) | α (°) | β (°) | γ (°) |
| --- | --- | --- | --- | --- | --- | --- | --- | --- | --- |
| 300 | 302 | 79.0 ± 0.8 | 34.386 ± 0.156 | 5.390 ± 0.031 | 7.470 ± 0.023 | 21.929 ± 0.043 | 90.41 ± 0.29 | 96.18 ± 0.27 | 109.74 ± 0.11 |
| 450 | 454 | 119.6 ± 2.4 | 34.760 ± 0.161 | 5.399 ± 0.032 | 7.486 ± 0.018 | 22.130 ± 0.075 | 91.96 ± 0.18 | 96.15 ± 0.21 | 109.82 ± 0.25 |
| 600 | 605 | 161.4 ± 2.7 | 34.946 ± 0.275 | 5.439 ± 0.020 | 7.498 ± 0.042 | 22.005 ± 0.123 | 89.37 ± 0.29 | 96.36 ± 0.05 | 109.81 ± 0.25 |
| 750 | 763 | 206.8 ± 3.4 | 35.819 ± 0.175 | 5.501 ± 0.018 | 7.652 ± 0.045 | 21.950 ± 0.058 | 90.65 ± 0.47 | 96.39 ± 0.46 | 110.32 ± 0.11 |
| 900 | 893 | 251.0 ± 4.6 | 36.572 ± 0.065 | 5.423 ± 0.021 | 7.662 ± 0.023 | 22.647 ± 0.090 | 92.81 ± 0.21 | 95.75 ± 0.56 | 109.69 ± 0.62 |

A run that is still changing shows a drift. These are successive tenths of each measured stretch, as the enthalpy in meV per atom and V in Å³ per atom.

| Tenth | 300 K | 450 K | 600 K | 750 K | 900 K |
| --- | --- | --- | --- | --- | --- |
| 1 | 79.0, 34.677 | 118.7, 35.202 | 153.8, 34.729 | 202.2, 35.769 | 259.3, 36.524 |
| 2 | 81.8, 34.592 | 111.5, 34.936 | 161.0, 34.760 | 208.8, 35.699 | 247.9, 36.695 |
| 3 | 81.7, 34.559 | 112.2, 34.726 | 157.6, 35.021 | 197.2, 35.434 | 250.5, 36.668 |
| 4 | 77.0, 34.481 | 122.2, 34.529 | 156.8, 34.543 | 200.3, 35.514 | 240.4, 36.297 |
| 5 | 78.1, 34.605 | 124.4, 34.190 | 159.9, 34.480 | 214.3, 35.624 | 238.0, 36.675 |
| 6 | 79.9, 34.338 | 118.8, 34.798 | 165.8, 34.433 | 209.7, 35.922 | 248.3, 36.328 |
| 7 | 79.6, 33.981 | 125.5, 35.289 | 166.8, 35.060 | 208.4, 35.792 | 253.1, 36.831 |
| 8 | 79.0, 34.126 | 122.8, 34.614 | 166.2, 35.746 | 210.4, 36.072 | 251.2, 36.262 |
| 9 | 78.9, 34.149 | 119.1, 34.644 | 166.6, 35.355 | 206.5, 36.158 | 257.4, 36.570 |
| 10 | 75.5, 34.349 | 120.5, 34.667 | 159.2, 35.331 | 210.7, 36.208 | 263.6, 36.874 |

Straight lines were put through the runs at 300, 450, 600, 750 and 900 K. They take the two coldest runs, and further ones for as long as the framework stands, no element diffuses and the relaxed frame stays within 3 meV per atom of the coldest's (below). A line's slope is Σ (T − T̄) y / Σ (T − T̄)², where T is the temperature found and Σ (T − T̄)² = 222505 K². With y = ln V, the volume's expansion is 22.785/222505 = 102 ± 16 × 10⁻⁶/K. The same for a, b and c gives 21 ± 15, 49 ± 12 and 36 ± 25 × 10⁻⁶/K. With y the enthalpy in meV, the heat capacity is 64262/222505 = 0.2888 meV/K per atom, or 3.35 ± 0.09 k. The errors are from the blocks' errors, or from the points' scatter about the line where that is larger. These are means over that range with classical nuclei, and a classical harmonic crystal has exactly 3 k.

### Whether it survives

The last frame of each run was relaxed at 0 K, cell and all. A crystal that only vibrated returns to its starting energy, one that gathered defects ends above it, and an end below it is a lower structure or distortion that this box can hold. The framework counts as standing if the order's mean over the atoms is over 0.2 and some element's is over 0.3.

| T (K) | H order | Zn order | I order | Mean order | Relaxed energy (meV/atom) | Relaxed V (Å³/atom) | Atoms off their sites |
| --- | --- | --- | --- | --- | --- | --- | --- |
| 300 | 0.96 | 0.93 | 0.91 | 0.92 | 0.0 | 33.667 | 0 |
| 450 | 0.93 | 0.89 | 0.85 | 0.87 | 0.0 | 33.638 | 0 |
| 600 | 0.91 | 0.86 | 0.81 | 0.84 | 0.0 | 33.681 | 0 |
| 750 | 0.89 | 0.82 | 0.77 | 0.80 | 0.0 | 33.665 | 0 |
| 900 | 0.85 | 0.75 | 0.71 | 0.74 | 0.5 | 33.657 | 3 Zn |

The framework stood for 25 ps at 300, 450, 600, 750 and 900 K. Relaxed at 0 K, the last frame from 300, 450, 600 and 750 K returned to the starting structure. That from 900 K ended 0.5 meV per atom above the starting structure, with 3 atoms more than 0.7 Å from any starting site of their element. No element's own diffusion was resolved while the framework stood.

### Thermal motion

The atoms' paths were followed over the last 20 ps of each run.

The mean squared displacement of H, in Å²:

| Time (ps) | 300 K | 450 K | 600 K | 750 K | 900 K |
| --- | --- | --- | --- | --- | --- |
| 0.05 | 0.109 | 0.164 | 0.187 | 0.232 | 0.331 |
| 0.10 | 0.164 | 0.241 | 0.286 | 0.357 | 0.486 |
| 0.15 | 0.156 | 0.247 | 0.315 | 0.407 | 0.551 |
| 0.20 | 0.176 | 0.274 | 0.353 | 0.457 | 0.619 |
| 0.30 | 0.241 | 0.366 | 0.476 | 0.602 | 0.778 |
| 0.50 | 0.264 | 0.421 | 0.553 | 0.699 | 0.918 |
| 0.79 | 0.249 | 0.428 | 0.565 | 0.721 | 0.950 |
| 1.24 | 0.214 | 0.375 | 0.448 | 0.652 | 0.896 |
| 1.98 | 0.215 | 0.332 | 0.456 | 0.595 | 0.813 |
| 3.03 | 0.221 | 0.369 | 0.490 | 0.625 | 0.836 |
| 4.02 | 0.230 | 0.371 | 0.407 | 0.635 | 0.932 |
| 5.01 | 0.255 | 0.368 | 0.482 | 0.612 | 0.830 |
| 6.00 | 0.212 | 0.343 | 0.415 | 0.647 | 0.880 |
| 6.99 | 0.256 | 0.378 | 0.506 | 0.623 | 0.867 |
| 8.04 | 0.214 | 0.357 | 0.461 | 0.595 | 0.877 |

The mean squared displacement of Zn, in Å²:

| Time (ps) | 300 K | 450 K | 600 K | 750 K | 900 K |
| --- | --- | --- | --- | --- | --- |
| 0.05 | 0.024 | 0.037 | 0.048 | 0.062 | 0.073 |
| 0.10 | 0.063 | 0.097 | 0.131 | 0.169 | 0.205 |
| 0.15 | 0.085 | 0.132 | 0.184 | 0.241 | 0.304 |
| 0.20 | 0.108 | 0.165 | 0.231 | 0.303 | 0.393 |
| 0.30 | 0.172 | 0.265 | 0.362 | 0.466 | 0.593 |
| 0.50 | 0.173 | 0.293 | 0.409 | 0.531 | 0.718 |
| 0.79 | 0.156 | 0.289 | 0.402 | 0.540 | 0.760 |
| 1.24 | 0.127 | 0.252 | 0.320 | 0.467 | 0.746 |
| 1.98 | 0.130 | 0.219 | 0.326 | 0.438 | 0.757 |
| 3.03 | 0.138 | 0.259 | 0.355 | 0.456 | 0.768 |
| 4.02 | 0.137 | 0.242 | 0.283 | 0.464 | 0.870 |
| 5.01 | 0.151 | 0.236 | 0.357 | 0.427 | 0.923 |
| 6.00 | 0.133 | 0.239 | 0.303 | 0.475 | 0.909 |
| 6.99 | 0.138 | 0.250 | 0.354 | 0.464 | 0.994 |
| 8.04 | 0.131 | 0.241 | 0.302 | 0.448 | 1.006 |

The mean squared displacement of I, in Å²:

| Time (ps) | 300 K | 450 K | 600 K | 750 K | 900 K |
| --- | --- | --- | --- | --- | --- |
| 0.05 | 0.014 | 0.021 | 0.028 | 0.035 | 0.041 |
| 0.10 | 0.047 | 0.069 | 0.092 | 0.119 | 0.140 |
| 0.15 | 0.084 | 0.125 | 0.167 | 0.217 | 0.256 |
| 0.20 | 0.120 | 0.179 | 0.239 | 0.311 | 0.369 |
| 0.30 | 0.180 | 0.272 | 0.362 | 0.468 | 0.553 |
| 0.50 | 0.191 | 0.315 | 0.434 | 0.561 | 0.677 |
| 0.79 | 0.158 | 0.288 | 0.404 | 0.529 | 0.639 |
| 1.24 | 0.137 | 0.260 | 0.324 | 0.468 | 0.594 |
| 1.98 | 0.141 | 0.235 | 0.333 | 0.446 | 0.562 |
| 3.03 | 0.144 | 0.261 | 0.361 | 0.457 | 0.549 |
| 4.02 | 0.146 | 0.249 | 0.289 | 0.471 | 0.593 |
| 5.01 | 0.157 | 0.253 | 0.354 | 0.435 | 0.597 |
| 6.00 | 0.142 | 0.243 | 0.307 | 0.461 | 0.571 |
| 6.99 | 0.146 | 0.254 | 0.349 | 0.468 | 0.584 |
| 8.04 | 0.143 | 0.243 | 0.315 | 0.433 | 0.593 |

U is the variance of an atom's position along one direction, for the atoms that kept to one site, with their mean position over each picosecond within 1 Å of it, and B = 8π²U is the thermal factor that diffraction would measure. Their errors are from the scatter among copies of one site, and from how far the run was off its temperature, and are doubled, since the copies don't move independently. The counts and the furthest move compare an atom's mean position in the last picosecond with that in the first, so they leave out vibration and fast turning. D is a sixth of the slope of the mean squared displacement, between a tenth and four tenths of the run. It is resolved if it's over three times its error, from resampling the atoms, and ten atoms went beyond 2 Å, or if it's over twice its error and five went beyond 6 Å. The element then diffuses if two went beyond 6 Å, and otherwise D is an upper limit. Short of that, it changes place if any atom went beyond 2 Å, and strays if over a quarter of its atoms didn't keep to one site. Otherwise it vibrates, off its site if half its atoms ended over 0.5 Å from any.

| T (K) | Element | Atoms | Kept one site | Median from a site (Å) | U (Å²) | B (Å²) | Over 2 Å | Over 6 Å | Furthest (Å) | D (cm²/s) | Verdict |
| --- | --- | --- | --- | --- | --- | --- | --- | --- | --- | --- | --- |
| 300 | H | 18 | 18 | 0.08 | 0.0371 ± 0.0046 | 2.93 ± 0.36 | 0 | 0 | 0.3 | not resolved | vibrates |
| 300 | Zn | 72 | 72 | 0.09 | 0.0230 ± 0.0006 | 1.81 ± 0.05 | 0 | 0 | 0.3 | not resolved | vibrates |
| 300 | I | 126 | 126 | 0.10 | 0.0243 ± 0.0005 | 1.92 ± 0.04 | 0 | 0 | 0.3 | not resolved | vibrates |
| 450 | H | 18 | 18 | 0.16 | 0.0609 ± 0.0039 | 4.81 ± 0.31 | 0 | 0 | 0.3 | not resolved | vibrates |
| 450 | Zn | 72 | 72 | 0.14 | 0.0400 ± 0.0012 | 3.16 ± 0.09 | 0 | 0 | 0.4 | not resolved | vibrates |
| 450 | I | 126 | 126 | 0.15 | 0.0413 ± 0.0010 | 3.26 ± 0.08 | 0 | 0 | 0.4 | not resolved | vibrates |
| 600 | H | 18 | 18 | 0.17 | 0.0784 ± 0.0048 | 6.19 ± 0.38 | 0 | 0 | 0.4 | not resolved | vibrates |
| 600 | Zn | 72 | 71 | 0.14 | 0.0545 ± 0.0018 | 4.30 ± 0.14 | 0 | 0 | 0.4 | not resolved | vibrates |
| 600 | I | 126 | 126 | 0.15 | 0.0557 ± 0.0016 | 4.39 ± 0.12 | 0 | 0 | 0.5 | not resolved | vibrates |
| 750 | H | 18 | 18 | 0.18 | 0.1031 ± 0.0075 | 8.14 ± 0.59 | 0 | 0 | 0.6 | not resolved | vibrates |
| 750 | Zn | 72 | 72 | 0.14 | 0.0752 ± 0.0036 | 5.93 ± 0.28 | 0 | 0 | 0.6 | not resolved | vibrates |
| 750 | I | 126 | 126 | 0.16 | 0.0748 ± 0.0031 | 5.90 ± 0.24 | 0 | 0 | 0.7 | not resolved | vibrates |
| 900 | H | 18 | 18 | 0.21 | 0.1405 ± 0.0125 | 11.09 ± 0.99 | 0 | 0 | 1.0 | not resolved | vibrates |
| 900 | Zn | 72 | 54 | 0.23 | 0.0992 ± 0.0048 | 7.83 ± 0.38 | 3 | 0 | 3.2 | not resolved | changes place |
| 900 | I | 126 | 124 | 0.24 | 0.0939 ± 0.0026 | 7.42 ± 0.20 | 0 | 0 | 1.2 | not resolved | vibrates |

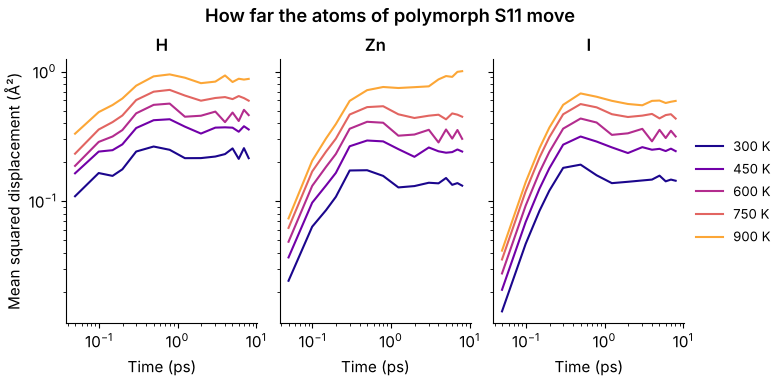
Each element's mean squared displacement against time in polymorph S11, with no defects put in. A level line is bounded motion, such as vibration or a group's turning, and one that keeps rising is hopping, diffusion or the sliding of layers or chains.

### Radial distributions

g(r) is the density of one element's atoms at a distance r from another's, over their mean density. It was gathered in the mean cell in steps of 0.05 Å, and is printed in steps of 0.1 Å from the first that isn't empty.

At 300 K:

| r (Å) | H–H | H–Zn | H–I | Zn–Zn | Zn–I | I–I |
| --- | --- | --- | --- | --- | --- | --- |
| 1.45 | 0 | 0.24 | 0 | 0 | 0 | 0 |
| 1.55 | 0 | 8.83 | 0 | 0 | 0 | 0 |
| 1.65 | 0 | 33.79 | 0 | 0 | 0 | 0 |
| 1.75 | 0 | 15.19 | 0 | 0 | 0 | 0 |
| 1.85 | 0 | 1.09 | 0 | 0 | 0 | 0 |
| 1.95 | 0 | 0.05 | 0 | 0 | 0 | 0 |
| 2.05 | 0 | 0 | 0 | 0 | 0 | 0 |
| 2.15 | 0 | 0 | 0 | 0 | 0 | 0 |
| 2.25 | 0 | 0 | 0 | 0 | 0 | 0 |
| 2.35 | 0 | 0 | 0 | 0 | 0 | 0 |
| 2.45 | 0 | 0 | 0 | 0 | 0.86 | 0 |
| 2.55 | 0 | 0 | 0 | 0 | 7.38 | 0 |
| 2.65 | 0 | 0 | 0 | 0 | 10.61 | 0 |
| 2.75 | 0 | 0 | 0 | 0.01 | 3.93 | 0 |
| 2.85 | 0 | 0 | 0 | 0.24 | 0.74 | 0 |
| 2.95 | 0 | 0 | 0 | 0.84 | 0.08 | 0 |
| 3.05 | 0 | 0 | 0.01 | 1.54 | 0.01 | 0 |
| 3.15 | 0 | 0 | 0.32 | 1.34 | 0 | 0 |
| 3.25 | 0 | 0 | 0.86 | 0.95 | 0 | 0 |
| 3.35 | 0 | 0 | 2.48 | 0.98 | 0 | 0 |
| 3.45 | 0 | 0 | 4.51 | 1.23 | 0.01 | 0 |
| 3.55 | 0 | 0 | 5.98 | 0.79 | 0.02 | 0.01 |
| 3.65 | 0 | 0.04 | 6.03 | 0.66 | 0.04 | 0.10 |
| 3.75 | 0 | 0.10 | 3.62 | 0.99 | 0.12 | 0.33 |
| 3.85 | 0 | 0.25 | 2.08 | 1.46 | 0.14 | 1.07 |
| 3.95 | 0 | 0.53 | 1.21 | 2.36 | 0.25 | 2.30 |
| 4.05 | 0 | 0.93 | 0.72 | 2.50 | 0.38 | 3.55 |
| 4.15 | 0 | 1.48 | 0.41 | 2.42 | 0.53 | 4.35 |
| 4.25 | 0 | 2.08 | 0.37 | 1.46 | 0.81 | 4.39 |
| 4.35 | 0 | 2.39 | 0.32 | 0.53 | 1.04 | 3.70 |
| 4.45 | 0 | 2.74 | 0.31 | 0.20 | 1.27 | 2.96 |
| 4.55 | 0 | 2.71 | 0.31 | 0.04 | 1.47 | 1.98 |
| 4.65 | 0 | 1.84 | 0.38 | 0.03 | 1.47 | 1.29 |
| 4.75 | 0.12 | 0.95 | 0.32 | 0.09 | 1.39 | 0.66 |
| 4.85 | 0.36 | 0.58 | 0.20 | 0.16 | 1.38 | 0.47 |
| 4.95 | 0.86 | 0.20 | 0.16 | 0.34 | 1.54 | 0.36 |
| 5.05 | 1.37 | 0.02 | 0.18 | 0.71 | 1.70 | 0.44 |
| 5.15 | 2.00 | 0.07 | 0.19 | 0.80 | 1.95 | 0.50 |
| 5.25 | 3.91 | 0.18 | 0.29 | 1.18 | 1.75 | 0.54 |
| 5.35 | 3.82 | 0.36 | 0.35 | 1.26 | 1.50 | 0.64 |
| 5.45 | 3.31 | 0.64 | 0.42 | 1.01 | 1.04 | 0.62 |
| 5.55 | 4.57 | 0.89 | 0.56 | 0.88 | 0.68 | 0.43 |
| 5.65 | 2.55 | 0.75 | 0.74 | 0.54 | 0.40 | 0.28 |
| 5.75 | 2.76 | 0.65 | 0.62 | 0.33 | 0.28 | 0.22 |
| 5.85 | 3.65 | 0.46 | 0.54 | 0.46 | 0.22 | 0.16 |
| 5.95 | 2.97 | 0.42 | 0.59 | 0.64 | 0.30 | 0.19 |

At 450 K:

| r (Å) | H–H | H–Zn | H–I | Zn–Zn | Zn–I | I–I |
| --- | --- | --- | --- | --- | --- | --- |
| 1.45 | 0 | 0.41 | 0 | 0 | 0 | 0 |
| 1.55 | 0 | 9.56 | 0 | 0 | 0 | 0 |
| 1.65 | 0 | 29.63 | 0 | 0 | 0 | 0 |
| 1.75 | 0 | 15.38 | 0 | 0 | 0 | 0 |
| 1.85 | 0 | 3.81 | 0 | 0 | 0 | 0 |
| 1.95 | 0 | 0.29 | 0 | 0 | 0 | 0 |
| 2.05 | 0 | 0.04 | 0 | 0 | 0 | 0 |
| 2.15 | 0 | 0 | 0 | 0 | 0 | 0 |
| 2.25 | 0 | 0 | 0 | 0 | 0 | 0 |
| 2.35 | 0 | 0 | 0 | 0 | 0.04 | 0 |
| 2.45 | 0 | 0 | 0 | 0 | 1.66 | 0 |
| 2.55 | 0 | 0 | 0 | 0 | 7.11 | 0 |
| 2.65 | 0 | 0 | 0 | 0.05 | 8.60 | 0 |
| 2.75 | 0 | 0 | 0 | 0.07 | 4.65 | 0 |
| 2.85 | 0 | 0 | 0.04 | 0.34 | 1.29 | 0 |
| 2.95 | 0 | 0 | 0.08 | 0.84 | 0.34 | 0 |
| 3.05 | 0 | 0 | 0.23 | 1.24 | 0.05 | 0 |
| 3.15 | 0 | 0 | 0.66 | 1.34 | 0.01 | 0 |
| 3.25 | 0 | 0 | 1.58 | 1.20 | 0 | 0 |
| 3.35 | 0 | 0 | 2.78 | 1.03 | 0.01 | 0 |
| 3.45 | 0 | 0.02 | 3.93 | 1.03 | 0.01 | 0 |
| 3.55 | 0 | 0.03 | 4.98 | 0.73 | 0.05 | 0.04 |
| 3.65 | 0 | 0.21 | 4.78 | 0.82 | 0.08 | 0.17 |
| 3.75 | 0 | 0.28 | 3.94 | 1.10 | 0.10 | 0.64 |
| 3.85 | 0 | 0.52 | 2.66 | 1.46 | 0.21 | 1.20 |
| 3.95 | 0 | 0.65 | 1.35 | 1.96 | 0.32 | 2.25 |
| 4.05 | 0 | 0.89 | 0.67 | 2.29 | 0.40 | 3.35 |
| 4.15 | 0 | 1.37 | 0.61 | 2.21 | 0.56 | 3.76 |
| 4.25 | 0 | 1.83 | 0.44 | 1.54 | 0.86 | 3.87 |
| 4.35 | 0 | 2.12 | 0.37 | 0.85 | 1.00 | 3.56 |
| 4.45 | 0.14 | 2.31 | 0.30 | 0.38 | 1.22 | 2.95 |
| 4.55 | 0 | 2.22 | 0.35 | 0.14 | 1.28 | 2.09 |
| 4.65 | 0.20 | 1.82 | 0.25 | 0.11 | 1.45 | 1.46 |
| 4.75 | 0 | 1.30 | 0.30 | 0.10 | 1.33 | 0.99 |
| 4.85 | 0.66 | 0.77 | 0.27 | 0.22 | 1.39 | 0.65 |
| 4.95 | 1.16 | 0.38 | 0.30 | 0.48 | 1.55 | 0.57 |
| 5.05 | 1.44 | 0.25 | 0.20 | 0.71 | 1.60 | 0.49 |
| 5.15 | 2.36 | 0.13 | 0.26 | 0.78 | 1.64 | 0.49 |
| 5.25 | 2.73 | 0.20 | 0.38 | 1.01 | 1.57 | 0.52 |
| 5.35 | 3.66 | 0.43 | 0.39 | 1.01 | 1.42 | 0.60 |
| 5.45 | 3.82 | 0.68 | 0.44 | 0.90 | 1.15 | 0.50 |
| 5.55 | 2.40 | 0.70 | 0.47 | 0.82 | 0.79 | 0.42 |
| 5.65 | 3.51 | 0.74 | 0.60 | 0.68 | 0.57 | 0.35 |
| 5.75 | 3.73 | 0.57 | 0.61 | 0.52 | 0.44 | 0.26 |
| 5.85 | 3.23 | 0.46 | 0.63 | 0.55 | 0.40 | 0.25 |
| 5.95 | 3.17 | 0.48 | 0.68 | 0.67 | 0.48 | 0.26 |

At 600 K:

| r (Å) | H–H | H–Zn | H–I | Zn–Zn | Zn–I | I–I |
| --- | --- | --- | --- | --- | --- | --- |
| 1.45 | 0 | 0.74 | 0 | 0 | 0 | 0 |
| 1.55 | 0 | 11.95 | 0 | 0 | 0 | 0 |
| 1.65 | 0 | 24.81 | 0 | 0 | 0 | 0 |
| 1.75 | 0 | 16.58 | 0 | 0 | 0 | 0 |
| 1.85 | 0 | 4.22 | 0 | 0 | 0 | 0 |
| 1.95 | 0 | 0.72 | 0 | 0 | 0 | 0 |
| 2.05 | 0 | 0.17 | 0 | 0 | 0 | 0 |
| 2.15 | 0 | 0.08 | 0 | 0 | 0 | 0 |
| 2.25 | 0 | 0 | 0 | 0 | 0 | 0 |
| 2.35 | 0 | 0 | 0 | 0 | 0.10 | 0 |
| 2.45 | 0 | 0 | 0 | 0 | 2.01 | 0 |
| 2.55 | 0 | 0 | 0 | 0 | 6.76 | 0 |
| 2.65 | 0 | 0 | 0 | 0.02 | 7.87 | 0 |
| 2.75 | 0 | 0 | 0.01 | 0.10 | 4.66 | 0 |
| 2.85 | 0 | 0 | 0.01 | 0.33 | 1.60 | 0 |
| 2.95 | 0 | 0 | 0.09 | 0.83 | 0.55 | 0 |
| 3.05 | 0 | 0 | 0.34 | 1.14 | 0.16 | 0 |
| 3.15 | 0 | 0.02 | 0.87 | 1.17 | 0.02 | 0 |
| 3.25 | 0 | 0 | 1.47 | 1.25 | 0.02 | 0 |
| 3.35 | 0 | 0.02 | 2.86 | 0.98 | 0.01 | 0 |
| 3.45 | 0 | 0.06 | 3.67 | 0.91 | 0.03 | 0.02 |
| 3.55 | 0 | 0.07 | 4.43 | 0.90 | 0.05 | 0.09 |
| 3.65 | 0 | 0.15 | 4.72 | 1.00 | 0.07 | 0.28 |
| 3.75 | 0 | 0.16 | 3.50 | 1.14 | 0.13 | 0.73 |
| 3.85 | 0 | 0.44 | 2.57 | 1.45 | 0.17 | 1.39 |
| 3.95 | 0 | 0.66 | 1.63 | 1.77 | 0.36 | 2.31 |
| 4.05 | 0 | 1.03 | 1.04 | 2.04 | 0.50 | 3.09 |
| 4.15 | 0 | 1.26 | 0.65 | 1.87 | 0.62 | 3.67 |
| 4.25 | 0 | 1.69 | 0.46 | 1.52 | 0.80 | 3.62 |
| 4.35 | 0 | 1.72 | 0.42 | 1.02 | 0.97 | 3.49 |
| 4.45 | 0 | 1.92 | 0.39 | 0.60 | 1.02 | 2.82 |
| 4.55 | 0.07 | 2.12 | 0.31 | 0.34 | 1.26 | 2.16 |
| 4.65 | 0.13 | 1.97 | 0.32 | 0.20 | 1.33 | 1.53 |
| 4.75 | 0.50 | 1.46 | 0.27 | 0.26 | 1.37 | 1.02 |
| 4.85 | 0.54 | 1.01 | 0.27 | 0.31 | 1.47 | 0.80 |
| 4.95 | 1.51 | 0.59 | 0.29 | 0.40 | 1.53 | 0.66 |
| 5.05 | 1.00 | 0.31 | 0.33 | 0.56 | 1.60 | 0.53 |
| 5.15 | 1.88 | 0.32 | 0.39 | 0.79 | 1.66 | 0.44 |
| 5.25 | 2.33 | 0.23 | 0.31 | 0.86 | 1.62 | 0.46 |
| 5.35 | 2.79 | 0.40 | 0.38 | 0.78 | 1.39 | 0.44 |
| 5.45 | 3.07 | 0.61 | 0.44 | 0.87 | 1.15 | 0.46 |
| 5.55 | 3.85 | 0.60 | 0.48 | 0.77 | 0.89 | 0.40 |
| 5.65 | 3.98 | 0.69 | 0.54 | 0.74 | 0.62 | 0.38 |
| 5.75 | 4.14 | 0.55 | 0.69 | 0.71 | 0.45 | 0.34 |
| 5.85 | 2.96 | 0.59 | 0.69 | 0.71 | 0.43 | 0.34 |
| 5.95 | 2.58 | 0.60 | 0.69 | 0.74 | 0.47 | 0.38 |

At 750 K:

| r (Å) | H–H | H–Zn | H–I | Zn–Zn | Zn–I | I–I |
| --- | --- | --- | --- | --- | --- | --- |
| 1.45 | 0 | 1.20 | 0 | 0 | 0 | 0 |
| 1.55 | 0 | 12.43 | 0 | 0 | 0 | 0 |
| 1.65 | 0 | 24.04 | 0 | 0 | 0 | 0 |
| 1.75 | 0 | 15.07 | 0 | 0 | 0 | 0 |
| 1.85 | 0 | 5.50 | 0 | 0 | 0 | 0 |
| 1.95 | 0 | 1.56 | 0 | 0 | 0 | 0 |
| 2.05 | 0 | 0.52 | 0 | 0 | 0 | 0 |
| 2.15 | 0 | 0 | 0 | 0 | 0 | 0 |
| 2.25 | 0 | 0.04 | 0 | 0 | 0 | 0 |
| 2.35 | 0 | 0 | 0 | 0 | 0.26 | 0 |
| 2.45 | 0 | 0 | 0 | 0 | 2.48 | 0 |
| 2.55 | 0 | 0 | 0 | 0.03 | 6.29 | 0 |
| 2.65 | 0 | 0 | 0.03 | 0.09 | 6.92 | 0 |
| 2.75 | 0 | 0 | 0.01 | 0.22 | 4.60 | 0 |
| 2.85 | 0 | 0 | 0.12 | 0.44 | 2.18 | 0 |
| 2.95 | 0 | 0 | 0.23 | 0.69 | 0.93 | 0 |
| 3.05 | 0 | 0 | 0.51 | 1.17 | 0.31 | 0 |
| 3.15 | 0 | 0 | 0.98 | 1.04 | 0.13 | 0 |
| 3.25 | 0 | 0 | 1.74 | 1.16 | 0.06 | 0 |
| 3.35 | 0 | 0.06 | 2.77 | 1.07 | 0.05 | 0.01 |
| 3.45 | 0 | 0.12 | 3.58 | 1.06 | 0.05 | 0.05 |
| 3.55 | 0 | 0.12 | 3.70 | 1.00 | 0.08 | 0.16 |
| 3.65 | 0 | 0.12 | 3.86 | 0.93 | 0.09 | 0.42 |
| 3.75 | 0 | 0.32 | 3.55 | 1.27 | 0.16 | 0.82 |
| 3.85 | 0 | 0.53 | 2.91 | 1.37 | 0.24 | 1.49 |
| 3.95 | 0 | 0.75 | 1.81 | 1.69 | 0.32 | 2.16 |
| 4.05 | 0 | 1.07 | 1.22 | 1.81 | 0.44 | 2.86 |
| 4.15 | 0.08 | 1.33 | 0.74 | 1.94 | 0.55 | 3.18 |
| 4.25 | 0 | 1.27 | 0.64 | 1.30 | 0.75 | 3.28 |
| 4.35 | 0.08 | 1.64 | 0.47 | 1.06 | 1.00 | 3.08 |
| 4.45 | 0 | 1.71 | 0.34 | 0.80 | 1.08 | 2.80 |
| 4.55 | 0.07 | 1.84 | 0.41 | 0.51 | 1.11 | 2.19 |
| 4.65 | 0.20 | 1.62 | 0.26 | 0.41 | 1.20 | 1.85 |
| 4.75 | 0.45 | 1.39 | 0.25 | 0.29 | 1.37 | 1.35 |
| 4.85 | 0.49 | 1.19 | 0.44 | 0.32 | 1.47 | 0.94 |
| 4.95 | 1.13 | 0.79 | 0.37 | 0.45 | 1.46 | 0.71 |
| 5.05 | 1.26 | 0.65 | 0.34 | 0.55 | 1.52 | 0.58 |
| 5.15 | 1.55 | 0.54 | 0.33 | 0.58 | 1.54 | 0.59 |
| 5.25 | 2.07 | 0.42 | 0.38 | 0.67 | 1.44 | 0.52 |
| 5.35 | 2.35 | 0.43 | 0.40 | 0.83 | 1.35 | 0.49 |
| 5.45 | 3.05 | 0.52 | 0.49 | 0.75 | 1.15 | 0.48 |
| 5.55 | 3.84 | 0.62 | 0.55 | 0.83 | 0.95 | 0.46 |
| 5.65 | 3.98 | 0.65 | 0.48 | 0.75 | 0.77 | 0.44 |
| 5.75 | 3.32 | 0.57 | 0.59 | 0.81 | 0.64 | 0.39 |
| 5.85 | 3.55 | 0.46 | 0.61 | 0.79 | 0.59 | 0.40 |
| 5.95 | 3.47 | 0.59 | 0.68 | 0.74 | 0.62 | 0.42 |

At 900 K:

| r (Å) | H–H | H–Zn | H–I | Zn–Zn | Zn–I | I–I |
| --- | --- | --- | --- | --- | --- | --- |
| 1.35 | 0 | 0.49 | 0 | 0 | 0 | 0 |
| 1.45 | 0 | 3.31 | 0 | 0 | 0 | 0 |
| 1.55 | 0 | 13.83 | 0 | 0 | 0 | 0 |
| 1.65 | 0 | 17.20 | 0 | 0 | 0 | 0 |
| 1.75 | 0 | 14.19 | 0 | 0 | 0 | 0 |
| 1.85 | 0 | 6.81 | 0 | 0 | 0 | 0 |
| 1.95 | 0 | 3.31 | 0 | 0 | 0 | 0 |
| 2.05 | 0 | 0.98 | 0 | 0 | 0 | 0 |
| 2.15 | 0 | 0.32 | 0 | 0 | 0 | 0 |
| 2.25 | 0 | 0.19 | 0 | 0 | 0.02 | 0 |
| 2.35 | 0 | 0.03 | 0 | 0.02 | 0.53 | 0 |
| 2.45 | 0 | 0.03 | 0 | 0.02 | 2.81 | 0 |
| 2.55 | 0 | 0.03 | 0.02 | 0.04 | 5.88 | 0 |
| 2.65 | 0 | 0 | 0.03 | 0.04 | 6.17 | 0 |
| 2.75 | 0 | 0.03 | 0.07 | 0.21 | 4.18 | 0 |
| 2.85 | 0 | 0 | 0.18 | 0.40 | 2.33 | 0 |
| 2.95 | 0 | 0 | 0.33 | 0.82 | 1.23 | 0 |
| 3.05 | 0 | 0.02 | 0.81 | 1.15 | 0.56 | 0 |
| 3.15 | 0 | 0.02 | 1.20 | 1.07 | 0.35 | 0 |
| 3.25 | 0 | 0.04 | 1.76 | 0.91 | 0.16 | 0 |
| 3.35 | 0 | 0.03 | 2.76 | 0.99 | 0.12 | 0.01 |
| 3.45 | 0 | 0.13 | 3.24 | 1.14 | 0.11 | 0.06 |
| 3.55 | 0 | 0.13 | 3.71 | 0.93 | 0.14 | 0.22 |
| 3.65 | 0 | 0.36 | 3.56 | 1.09 | 0.18 | 0.51 |
| 3.75 | 0 | 0.36 | 3.16 | 1.21 | 0.24 | 0.83 |
| 3.85 | 0 | 0.43 | 2.74 | 1.45 | 0.29 | 1.49 |
| 3.95 | 0 | 0.79 | 1.96 | 1.63 | 0.40 | 2.07 |
| 4.05 | 0 | 0.86 | 1.32 | 1.51 | 0.48 | 2.53 |
| 4.15 | 0 | 1.18 | 0.97 | 1.45 | 0.67 | 2.73 |
| 4.25 | 0 | 1.30 | 0.70 | 1.61 | 0.70 | 3.04 |
| 4.35 | 0.08 | 1.54 | 0.48 | 1.37 | 0.93 | 3.08 |
| 4.45 | 0.23 | 1.55 | 0.39 | 0.81 | 1.02 | 2.60 |
| 4.55 | 0.15 | 1.74 | 0.37 | 0.75 | 1.02 | 2.30 |
| 4.65 | 0.28 | 1.47 | 0.40 | 0.54 | 1.19 | 1.89 |
| 4.75 | 0.73 | 1.37 | 0.30 | 0.46 | 1.23 | 1.55 |
| 4.85 | 1.14 | 1.33 | 0.30 | 0.47 | 1.30 | 1.19 |
| 4.95 | 1.59 | 1.04 | 0.34 | 0.49 | 1.33 | 0.99 |
| 5.05 | 1.46 | 0.70 | 0.32 | 0.54 | 1.32 | 0.81 |
| 5.15 | 1.97 | 0.58 | 0.35 | 0.70 | 1.29 | 0.69 |
| 5.25 | 2.55 | 0.53 | 0.43 | 0.67 | 1.32 | 0.60 |
| 5.35 | 2.40 | 0.55 | 0.35 | 0.70 | 1.29 | 0.55 |
| 5.45 | 2.71 | 0.58 | 0.43 | 0.75 | 1.13 | 0.46 |
| 5.55 | 2.86 | 0.52 | 0.54 | 0.71 | 1.04 | 0.47 |
| 5.65 | 3.84 | 0.53 | 0.53 | 0.75 | 0.91 | 0.41 |
| 5.75 | 2.66 | 0.63 | 0.66 | 0.69 | 0.83 | 0.38 |
| 5.85 | 3.31 | 0.52 | 0.65 | 0.70 | 0.72 | 0.35 |
| 5.95 | 2.74 | 0.58 | 0.71 | 0.76 | 0.71 | 0.36 |

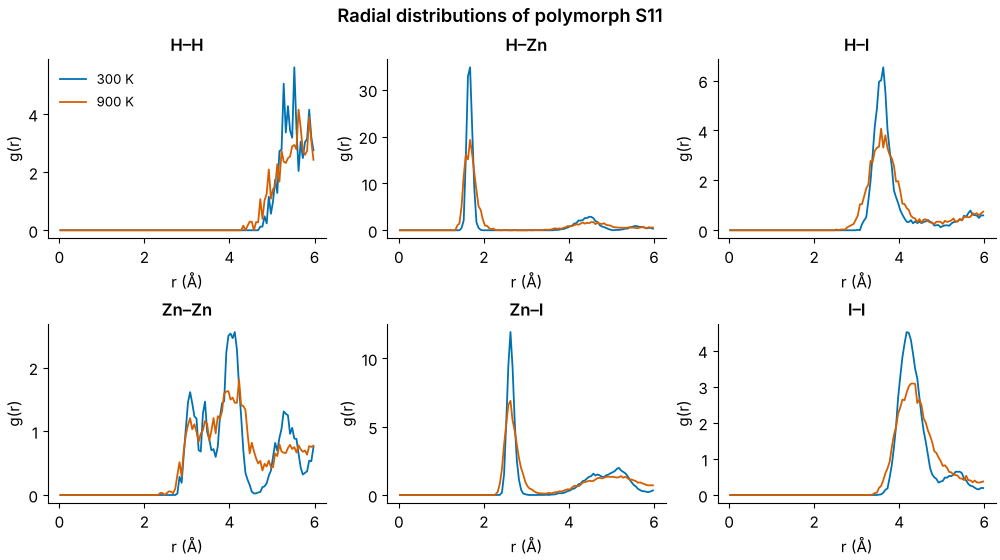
The radial distribution of each pair of elements in polymorph S11, at 300 and 900 K.

The number of neighbours is the integral of 4πr²ρ g(r) out to the minimum after the first peak, on the finer steps. A peak under 0.8 doesn't count, and a pair is left out unless g(r), smoothed, then falls to under 1 and under 0.6 of the peak within the range gathered.

| T (K) | Pair | Peak (Å) | Height | Minimum (Å) | Of the second round the first | Of the first round the second |
| --- | --- | --- | --- | --- | --- | --- |
| 300 | H–Zn | 1.68 | 34.8 | 2.10 | 2.00 | 0.50 |
| 450 | H–Zn | 1.68 | 31.5 | 2.20 | 2.00 | 0.50 |
| 600 | H–Zn | 1.68 | 27.2 | 2.30 | 2.00 | 0.50 |
| 750 | H–Zn | 1.62 | 24.6 | 2.45 | 2.00 | 0.50 |
| 900 | H–Zn | 1.68 | 19.3 | 2.90 | 2.00 | 0.50 |
| 300 | H–I | 3.62 | 6.5 | 5.00 | 8.92 | 1.27 |
| 450 | H–I | 3.58 | 5.2 | 5.05 | 8.94 | 1.28 |
| 600 | H–I | 3.62 | 5.1 | 4.90 | 8.67 | 1.24 |
| 750 | H–I | 3.53 | 3.9 | 4.70 | 8.25 | 1.18 |
| 900 | H–I | 3.58 | 4.1 | 4.85 | 8.34 | 1.19 |
| 300 | Zn–Zn | 3.08 | 1.6 | 3.65 | 1.06 | 1.06 |
| 300 | Zn–I | 2.62 | 11.9 | 3.20 | 3.50 | 2.00 |
| 450 | Zn–I | 2.62 | 9.2 | 3.25 | 3.50 | 2.00 |
| 600 | Zn–I | 2.62 | 8.2 | 3.35 | 3.50 | 2.00 |
| 750 | Zn–I | 2.62 | 7.4 | 3.40 | 3.51 | 2.01 |
| 900 | Zn–I | 2.62 | 6.9 | 3.45 | 3.51 | 2.00 |
| 600 | I–I | 4.17 | 3.9 | 5.80 | 12.76 | 12.76 |
| 750 | I–I | 4.23 | 3.3 | 5.80 | 12.68 | 12.68 |

### Vibrational spectra

Each element's spectrum is the power of the Fourier transform of its velocities, in overlapping windows of 4 ps, with the frequencies corrected for the time step. For comparison the 648 harmonic modes of the same box were found at 0 K by finite displacements, up to 53.1 THz, and none is imaginary beyond 0.3i THz. The difference between the two is from expansion and anharmonic motion.

The spectrum of H in 1/THz, smoothed by a Gaussian of σ = 0.60 THz, up to 60.5 THz and without the empty rows:

| THz | Harmonic | 300 K | 450 K | 600 K | 750 K | 900 K |
| --- | --- | --- | --- | --- | --- | --- |
| 0.50 | 0.001 | 0.001 | 0.001 | 0.001 | 0.001 | 0.001 |
| 1.50 | 0.002 | 0.002 | 0.002 | 0.002 | 0.002 | 0.002 |
| 2.50 | 0.002 | 0.002 | 0.002 | 0.002 | 0.002 | 0.001 |
| 3.50 | 0.001 | 0.002 | 0.001 | 0.002 | 0.001 | 0.001 |
| 4.50 | 0.003 | 0.003 | 0.003 | 0.003 | 0.002 | 0.002 |
| 5.50 | 0.003 | 0.003 | 0.002 | 0.002 | 0.002 | 0.002 |
| 6.50 | 0.000 | 0.001 | 0.001 | 0.001 | 0.001 | 0.002 |
| 7.50 | 0.000 | 0.001 | 0.001 | 0.002 | 0.002 | 0.002 |
| 8.50 | 0.000 | 0.002 | 0.002 | 0.003 | 0.003 | 0.003 |
| 9.50 | 0.000 | 0.004 | 0.005 | 0.005 | 0.005 | 0.005 |
| 10.50 | 0.000 | 0.006 | 0.007 | 0.007 | 0.009 | 0.008 |
| 11.50 | 0.000 | 0.010 | 0.010 | 0.011 | 0.012 | 0.012 |
| 12.50 | 0.010 | 0.020 | 0.019 | 0.019 | 0.017 | 0.019 |
| 13.50 | 0.149 | 0.058 | 0.044 | 0.037 | 0.028 | 0.030 |
| 14.50 | 0.160 | 0.094 | 0.068 | 0.063 | 0.047 | 0.041 |
| 15.50 | 0.012 | 0.056 | 0.057 | 0.061 | 0.063 | 0.056 |
| 16.50 | 0.000 | 0.028 | 0.042 | 0.048 | 0.064 | 0.068 |
| 17.50 | 0.000 | 0.019 | 0.034 | 0.043 | 0.061 | 0.068 |
| 18.50 | 0.000 | 0.016 | 0.028 | 0.043 | 0.056 | 0.061 |
| 19.50 | 0.000 | 0.014 | 0.028 | 0.039 | 0.059 | 0.049 |
| 20.50 | 0.000 | 0.015 | 0.033 | 0.037 | 0.050 | 0.039 |
| 21.50 | 0.000 | 0.025 | 0.038 | 0.035 | 0.038 | 0.031 |
| 22.50 | 0.000 | 0.036 | 0.040 | 0.033 | 0.033 | 0.025 |
| 23.50 | 0.000 | 0.041 | 0.034 | 0.029 | 0.024 | 0.020 |
| 24.50 | 0.000 | 0.039 | 0.026 | 0.025 | 0.016 | 0.016 |
| 25.50 | 0.014 | 0.031 | 0.018 | 0.017 | 0.012 | 0.012 |
| 26.50 | 0.167 | 0.022 | 0.014 | 0.012 | 0.010 | 0.010 |
| 27.50 | 0.135 | 0.016 | 0.011 | 0.010 | 0.008 | 0.009 |
| 28.50 | 0.008 | 0.013 | 0.010 | 0.010 | 0.008 | 0.008 |
| 29.50 | 0.000 | 0.013 | 0.010 | 0.009 | 0.009 | 0.008 |
| 30.50 | 0.000 | 0.015 | 0.010 | 0.009 | 0.009 | 0.008 |
| 31.50 | 0.000 | 0.014 | 0.010 | 0.010 | 0.008 | 0.009 |
| 32.50 | 0.000 | 0.010 | 0.010 | 0.009 | 0.008 | 0.009 |
| 33.50 | 0.000 | 0.006 | 0.007 | 0.007 | 0.007 | 0.009 |
| 34.50 | 0.000 | 0.003 | 0.005 | 0.005 | 0.007 | 0.009 |
| 35.50 | 0.000 | 0.002 | 0.003 | 0.004 | 0.006 | 0.007 |
| 36.50 | 0.000 | 0.001 | 0.002 | 0.003 | 0.005 | 0.007 |
| 37.50 | 0.000 | 0.001 | 0.002 | 0.002 | 0.005 | 0.006 |
| 38.50 | 0.000 | 0.001 | 0.002 | 0.002 | 0.005 | 0.006 |
| 39.50 | 0.000 | 0.001 | 0.001 | 0.002 | 0.004 | 0.006 |
| 40.50 | 0.000 | 0.001 | 0.001 | 0.002 | 0.004 | 0.007 |
| 41.50 | 0.000 | 0.001 | 0.002 | 0.002 | 0.005 | 0.008 |
| 42.50 | 0.000 | 0.001 | 0.002 | 0.003 | 0.006 | 0.011 |
| 43.50 | 0.000 | 0.001 | 0.004 | 0.004 | 0.008 | 0.014 |
| 44.50 | 0.000 | 0.002 | 0.005 | 0.006 | 0.010 | 0.017 |
| 45.50 | 0.000 | 0.004 | 0.007 | 0.008 | 0.014 | 0.019 |
| 46.50 | 0.000 | 0.005 | 0.011 | 0.015 | 0.017 | 0.020 |
| 47.50 | 0.000 | 0.007 | 0.019 | 0.023 | 0.023 | 0.025 |
| 48.50 | 0.000 | 0.013 | 0.033 | 0.031 | 0.028 | 0.027 |
| 49.50 | 0.000 | 0.030 | 0.048 | 0.042 | 0.030 | 0.024 |
| 50.50 | 0.000 | 0.062 | 0.054 | 0.049 | 0.029 | 0.024 |
| 51.50 | 0.029 | 0.081 | 0.049 | 0.040 | 0.024 | 0.022 |
| 52.50 | 0.186 | 0.065 | 0.041 | 0.030 | 0.022 | 0.017 |
| 53.50 | 0.109 | 0.036 | 0.027 | 0.023 | 0.015 | 0.013 |
| 54.50 | 0.006 | 0.017 | 0.016 | 0.016 | 0.011 | 0.010 |
| 55.50 | 0.000 | 0.009 | 0.009 | 0.009 | 0.008 | 0.008 |
| 56.50 | 0.000 | 0.005 | 0.005 | 0.006 | 0.005 | 0.006 |
| 57.50 | 0.000 | 0.002 | 0.003 | 0.004 | 0.004 | 0.004 |
| 58.50 | 0.000 | 0.001 | 0.002 | 0.002 | 0.002 | 0.003 |
| 59.50 | 0.000 | 0.001 | 0.001 | 0.002 | 0.002 | 0.003 |
| 60.50 | 0.000 | 0.000 | 0.001 | 0.001 | 0.001 | 0.002 |

The spectrum of Zn in 1/THz, smoothed by a Gaussian of σ = 0.60 THz, up to 60.5 THz and without the empty rows:

| THz | Harmonic | 300 K | 450 K | 600 K | 750 K | 900 K |
| --- | --- | --- | --- | --- | --- | --- |
| 0.50 | 0.069 | 0.067 | 0.073 | 0.074 | 0.078 | 0.084 |
| 1.50 | 0.150 | 0.152 | 0.147 | 0.149 | 0.160 | 0.163 |
| 2.50 | 0.092 | 0.093 | 0.093 | 0.107 | 0.113 | 0.124 |
| 3.50 | 0.057 | 0.087 | 0.101 | 0.113 | 0.122 | 0.137 |
| 4.50 | 0.197 | 0.227 | 0.233 | 0.229 | 0.217 | 0.194 |
| 5.50 | 0.303 | 0.260 | 0.238 | 0.212 | 0.192 | 0.161 |
| 6.50 | 0.115 | 0.083 | 0.073 | 0.067 | 0.064 | 0.069 |
| 7.50 | 0.006 | 0.010 | 0.014 | 0.017 | 0.020 | 0.026 |
| 8.50 | 0.000 | 0.005 | 0.008 | 0.010 | 0.011 | 0.013 |
| 9.50 | 0.000 | 0.004 | 0.006 | 0.006 | 0.006 | 0.007 |
| 10.50 | 0.000 | 0.002 | 0.003 | 0.003 | 0.003 | 0.004 |
| 11.50 | 0.000 | 0.001 | 0.001 | 0.001 | 0.002 | 0.002 |
| 12.50 | 0.000 | 0.000 | 0.000 | 0.001 | 0.001 | 0.001 |
| 13.50 | 0.000 | 0.000 | 0.000 | 0.000 | 0.000 | 0.001 |
| 26.50 | 0.001 | 0.000 | 0.000 | 0.000 | 0.000 | 0.000 |
| 27.50 | 0.001 | 0.000 | 0.000 | 0.000 | 0.000 | 0.000 |

The spectrum of I in 1/THz, smoothed by a Gaussian of σ = 0.60 THz, up to 60.5 THz and without the empty rows:

| THz | Harmonic | 300 K | 450 K | 600 K | 750 K | 900 K |
| --- | --- | --- | --- | --- | --- | --- |
| 0.50 | 0.160 | 0.156 | 0.167 | 0.169 | 0.166 | 0.172 |
| 1.50 | 0.339 | 0.337 | 0.328 | 0.313 | 0.323 | 0.320 |
| 2.50 | 0.181 | 0.182 | 0.179 | 0.194 | 0.200 | 0.200 |
| 3.50 | 0.101 | 0.118 | 0.122 | 0.130 | 0.134 | 0.137 |
| 4.50 | 0.099 | 0.104 | 0.102 | 0.097 | 0.088 | 0.082 |
| 5.50 | 0.079 | 0.067 | 0.061 | 0.054 | 0.047 | 0.041 |
| 6.50 | 0.025 | 0.018 | 0.016 | 0.015 | 0.014 | 0.017 |
| 7.50 | 0.001 | 0.003 | 0.004 | 0.004 | 0.005 | 0.007 |
| 8.50 | 0.000 | 0.001 | 0.002 | 0.003 | 0.003 | 0.003 |
| 9.50 | 0.000 | 0.001 | 0.001 | 0.002 | 0.002 | 0.002 |
| 10.50 | 0.000 | 0.001 | 0.001 | 0.001 | 0.001 | 0.001 |
| 11.50 | 0.000 | 0.000 | 0.000 | 0.000 | 0.000 | 0.001 |

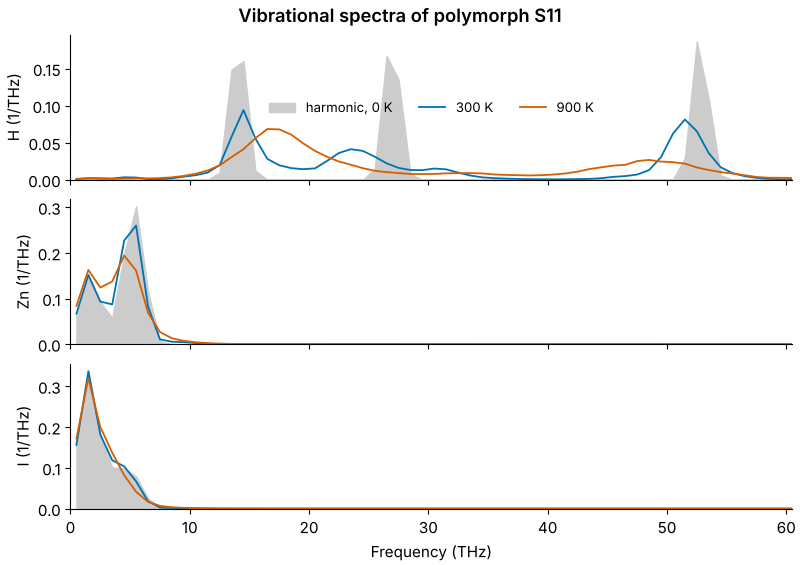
Each element's vibrational spectrum in polymorph S11, from its velocities at 300 and 900 K, over the harmonic spectrum of the same box at 0 K (grey). Each curve has an area of 1.

Each element's mean frequency is the first moment of its spectrum before smoothing, from 0.2 THz to a quarter above the highest harmonic mode. Broad tails count in it, so it can rise while the peaks fall. The table has it in THz, with the error from the scatter between parts of the run, as a root mean square over the temperatures, and its change from the harmonic one.

| Element | Harmonic | 300 K | 450 K | 600 K | 750 K | 900 K |
| --- | --- | --- | --- | --- | --- | --- |
| H | 30.92 | 30.83 ± 0.94 (−0.3%) | 30.36 ± 0.94 (−1.8%) | 29.52 ± 0.94 (−4.5%) | 28.00 ± 0.94 (−9.4%) | 28.60 ± 0.94 (−7.5%) |
| Zn | 4.12 | 4.06 ± 0.04 (−1.5%) | 4.03 ± 0.04 (−2.2%) | 3.95 ± 0.04 (−4.1%) | 3.88 ± 0.04 (−5.8%) | 3.84 ± 0.04 (−6.7%) |
| I | 2.44 | 2.45 ± 0.03 (+0.5%) | 2.42 ± 0.03 (−0.8%) | 2.41 ± 0.03 (−1.3%) | 2.38 ± 0.03 (−2.6%) | 2.37 ± 0.03 (−3.0%) |

## The melt of Zn4HI7

Classical molecular dynamics of the melt in a learned interatomic potential, with diffusion from mean squared displacements and viscosity from the Green–Kubo relation. A melt has no memory of a polymorph, so this holds for the composition. The box holds 216 atoms for 41 ps, so the melt cannot part into two liquids or lose a gas as a real one might, and diffusion in so small a box is somewhat too slow. The nuclei are classical, and the potential has no explicit electrons.

A box of 216 atoms was melted at 1430 K and drawn out into a cube. Copies were run at 1.05, 1.2 and 1.35 times 980 K, from which a slab of polymorph S11 showed signs of melting beside its melt in the runs on the crystal. The melting point may lie well below that. Each settled for 6 ps and was measured for 10 ps at zero pressure, and then ran for 25 ps at its mean volume with a weak thermostat. The time step was 0.8 fs.

A run is left out if it swelled to over 2.5 times the volume of the crystal at rest, as when something boils off, or if its volume drifted steadily by over 6% from the first three tenths of the measured stretch to the last three. So is any run hotter than one that swelled.

| T (K) | Volume over the crystal's | Drift (%) | Kept |
| --- | --- | --- | --- |
| 1030 | 1.34 ± 0.03 | 4.9 | yes |
| 1180 | 1.68 ± 0.11 | 17.3 | no |
| 1320 | 1.58 ± 0.07 | 12.1 | no |

At 1030 K the volume still changed by over 3%, so the values there are rough.

### Density and heat capacity

The enthalpy is measured from the crystal at rest, whose volume is 33.64 Å³ per atom. Errors are from five blocks, and are doubled, since a melt's blocks are correlated. The density is 1.66054 × 95.905/V, where 95.905 is the mean atomic mass.

| T set (K) | T found (K) | Enthalpy (meV/atom) | V (Å³/atom) | Density (g/cm³) |
| --- | --- | --- | --- | --- |
| 1030 | 1016 | 376.3 ± 14.4 | 45.07 ± 0.97 | 3.534 ± 0.076 |

A melt that is still settling, or boiling, shows a drift. These are successive tenths of each measured stretch, as the enthalpy and V.

| Tenth | 1030 K |
| --- | --- |
| 1 | 353.0, 44.20 |
| 2 | 353.0, 44.58 |
| 3 | 360.9, 44.05 |
| 4 | 372.0, 44.16 |
| 5 | 381.4, 45.00 |
| 6 | 385.1, 44.44 |
| 7 | 389.7, 44.92 |
| 8 | 393.7, 45.66 |
| 9 | 386.1, 46.91 |
| 10 | 388.2, 46.77 |

### Structure

g(r) is the density of one element's atoms at a distance r from another's, over their mean density. It was gathered in steps of 0.05 Å, and is printed in steps of 0.1 Å from the first that isn't empty.

At 1030 K:

| r (Å) | H–H | H–Zn | H–I | Zn–Zn | Zn–I | I–I |
| --- | --- | --- | --- | --- | --- | --- |
| 1.35 | 0 | 0.25 | 0 | 0 | 0 | 0 |
| 1.45 | 0 | 5.59 | 0 | 0 | 0 | 0 |
| 1.55 | 0 | 16.07 | 0 | 0 | 0 | 0 |
| 1.65 | 0 | 20.59 | 0 | 0 | 0 | 0 |
| 1.75 | 0 | 14.59 | 0 | 0 | 0 | 0 |
| 1.85 | 0 | 6.97 | 0 | 0 | 0 | 0 |
| 1.95 | 0.19 | 2.75 | 0 | 0 | 0 | 0 |
| 2.05 | 0.19 | 1.57 | 0 | 0 | 0 | 0 |
| 2.15 | 0.33 | 0.66 | 0 | 0 | 0 | 0 |
| 2.25 | 1.49 | 0.28 | 0 | 0 | 0.16 | 0 |
| 2.35 | 2.60 | 0.22 | 0 | 0.04 | 1.52 | 0 |
| 2.45 | 2.01 | 0.17 | 0.04 | 0.07 | 4.32 | 0 |
| 2.55 | 3.59 | 0.12 | 0.05 | 0.24 | 6.60 | 0 |
| 2.65 | 3.69 | 0.11 | 0.10 | 0.47 | 5.83 | 0 |
| 2.75 | 4.93 | 0.14 | 0.19 | 0.63 | 4.02 | 0 |
| 2.85 | 3.92 | 0.20 | 0.42 | 0.64 | 2.41 | 0 |
| 2.95 | 3.76 | 0.39 | 0.75 | 0.91 | 1.41 | 0 |
| 3.05 | 3.01 | 0.36 | 1.09 | 0.94 | 0.85 | 0 |
| 3.15 | 1.68 | 0.35 | 1.59 | 1.17 | 0.57 | 0.01 |
| 3.25 | 1.94 | 0.40 | 2.09 | 1.20 | 0.37 | 0.02 |
| 3.35 | 1.08 | 0.47 | 2.69 | 1.24 | 0.35 | 0.09 |
| 3.45 | 0.64 | 0.60 | 2.69 | 1.08 | 0.33 | 0.25 |
| 3.55 | 0.48 | 0.63 | 2.98 | 1.04 | 0.34 | 0.39 |
| 3.65 | 0.51 | 0.79 | 3.02 | 1.08 | 0.33 | 0.76 |
| 3.75 | 0.43 | 0.80 | 2.69 | 1.07 | 0.37 | 1.11 |
| 3.85 | 0.31 | 0.83 | 2.40 | 1.09 | 0.43 | 1.54 |
| 3.95 | 0.34 | 0.77 | 2.10 | 1.20 | 0.49 | 1.98 |
| 4.05 | 0.79 | 1.06 | 1.33 | 1.17 | 0.56 | 2.27 |
| 4.15 | 0.53 | 0.95 | 1.04 | 1.08 | 0.64 | 2.36 |
| 4.25 | 0.75 | 0.93 | 0.87 | 1.11 | 0.70 | 2.42 |
| 4.35 | 0.24 | 1.10 | 0.73 | 0.97 | 0.78 | 2.30 |
| 4.45 | 0.42 | 0.94 | 0.61 | 1.01 | 0.80 | 2.12 |
| 4.55 | 0.40 | 1.05 | 0.58 | 1.00 | 0.86 | 1.95 |
| 4.65 | 0.42 | 1.17 | 0.56 | 0.95 | 0.89 | 1.76 |
| 4.75 | 0.51 | 1.12 | 0.54 | 0.83 | 0.92 | 1.49 |
| 4.85 | 0.68 | 1.11 | 0.59 | 0.77 | 0.97 | 1.29 |
| 4.95 | 0.80 | 1.18 | 0.55 | 0.71 | 1.01 | 1.11 |
| 5.05 | 0.89 | 1.09 | 0.54 | 0.65 | 1.03 | 0.89 |
| 5.15 | 0.77 | 1.16 | 0.63 | 0.72 | 1.05 | 0.82 |
| 5.25 | 0.60 | 1.11 | 0.62 | 0.62 | 1.03 | 0.76 |
| 5.35 | 0.77 | 1.08 | 0.65 | 0.65 | 1.01 | 0.67 |
| 5.45 | 0.95 | 1.02 | 0.69 | 0.70 | 1.04 | 0.64 |
| 5.55 | 1.01 | 1.02 | 0.78 | 0.70 | 1.07 | 0.66 |
| 5.65 | 1.05 | 0.96 | 0.83 | 0.74 | 1.08 | 0.59 |
| 5.75 | 0.66 | 0.97 | 0.83 | 0.78 | 1.09 | 0.61 |
| 5.85 | 1.02 | 0.89 | 0.85 | 0.94 | 1.10 | 0.62 |
| 5.95 | 1.07 | 0.94 | 0.93 | 0.83 | 1.15 | 0.63 |

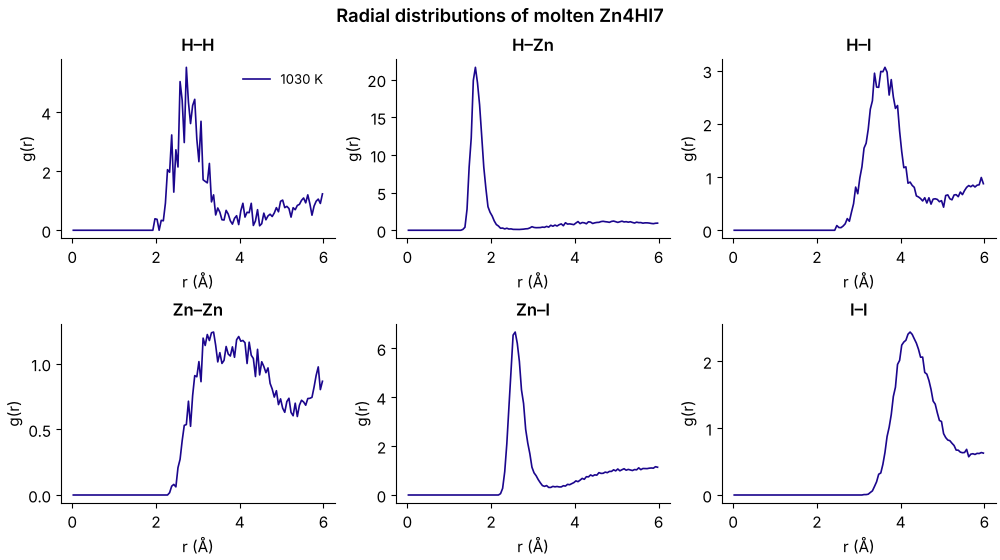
The radial distribution of each pair of elements in molten Zn4HI7, at 1030 K.

The number of neighbours is the integral of 4πr²ρ g(r) out to the minimum after the first peak, on the finer steps. A peak under 0.8 doesn't count, and a pair is left out unless g(r), smoothed, then falls to under 1 and under 0.6 of the peak within the range gathered.

| T (K) | Pair | Peak (Å) | Height | Minimum (Å) | Of the second round the first | Of the first round the second |
| --- | --- | --- | --- | --- | --- | --- |
| 1030 | H–H | 2.73 | 5.5 | 3.85 | 0.68 | 0.68 |
| 1030 | H–Zn | 1.62 | 21.6 | 2.65 | 1.86 | 0.47 |
| 1030 | H–I | 3.62 | 3.1 | 5.00 | 7.34 | 1.05 |
| 1030 | Zn–Zn | 3.38 | 1.2 | 5.30 | 3.76 | 3.76 |
| 1030 | Zn–I | 2.58 | 6.7 | 3.45 | 3.32 | 1.90 |
| 1030 | I–I | 4.23 | 2.4 | 5.75 | 10.05 | 10.05 |

### Diffusion

The mean squared displacement of H, in Å²:

| Time (ps) | 1030 K |
| --- | --- |
| 0.1 | 0.58 |
| 0.2 | 0.91 |
| 0.3 | 1.26 |
| 0.5 | 1.90 |
| 0.7 | 2.44 |
| 1.1 | 3.48 |
| 1.7 | 4.90 |
| 2.5 | 6.59 |
| 3.8 | 8.83 |
| 5.0 | 11.27 |
| 6.2 | 13.53 |
| 7.5 | 15.43 |
| 8.8 | 17.64 |
| 10.0 | 19.53 |

The mean squared displacement of Zn, in Å²:

| Time (ps) | 1030 K |
| --- | --- |
| 0.1 | 0.26 |
| 0.2 | 0.61 |
| 0.3 | 0.97 |
| 0.5 | 1.47 |
| 0.7 | 1.93 |
| 1.1 | 2.83 |
| 1.7 | 4.04 |
| 2.5 | 5.42 |
| 3.8 | 7.58 |
| 5.0 | 9.63 |
| 6.2 | 11.29 |
| 7.5 | 13.43 |
| 8.8 | 15.18 |
| 10.0 | 16.86 |

The mean squared displacement of I, in Å²:

| Time (ps) | 1030 K |
| --- | --- |
| 0.1 | 0.17 |
| 0.2 | 0.50 |
| 0.3 | 0.85 |
| 0.5 | 1.43 |
| 0.7 | 1.93 |
| 1.1 | 2.81 |
| 1.7 | 3.99 |
| 2.5 | 5.38 |
| 3.8 | 7.35 |
| 5.0 | 9.02 |
| 6.2 | 10.63 |
| 7.5 | 12.41 |
| 8.8 | 14.18 |
| 10.0 | 15.74 |

D is a sixth of the slope between a tenth and four tenths of the run, with an error from resampling the atoms. The table has it in 10⁻⁵ cm²/s, which is a tenth of an Å²/ps.

| Element | 1030 K |
| --- | --- |
| H | 2.88 ± 0.63 |
| Zn | 2.54 ± 0.24 |
| I | 2.29 ± 0.17 |

### Viscosity

The viscosity is V/kT times the integral of a shear stress's correlation with itself. Five independent shear stresses were followed, each in two halves of the run, and the error is the standard error of those ten. The table has the integral in mPa s against its upper limit.

| Limit (ps) | 1030 K |
| --- | --- |
| 0.2 | 0.84 ± 0.09 |
| 0.4 | 1.04 ± 0.17 |
| 0.6 | 1.21 ± 0.26 |
| 0.8 | 1.29 ± 0.32 |
| 1.0 | 1.42 ± 0.39 |
| 1.2 | 1.54 ± 0.44 |
| 1.4 | 1.65 ± 0.50 |
| 1.6 | 1.74 ± 0.57 |
| 1.8 | 1.85 ± 0.62 |
| 2.0 | 1.98 ± 0.67 |
| 2.2 | 2.10 ± 0.71 |
| 2.4 | 2.04 ± 0.75 |
| 2.6 | 2.15 ± 0.76 |
| 2.8 | 2.25 ± 0.78 |
| 3.0 | 2.31 ± 0.80 |
| 3.2 | 2.31 ± 0.84 |
| 3.4 | 2.28 ± 0.89 |
| 3.6 | 2.30 ± 0.92 |
| 3.8 | 2.31 ± 0.95 |
| 4.0 | 2.32 ± 0.95 |

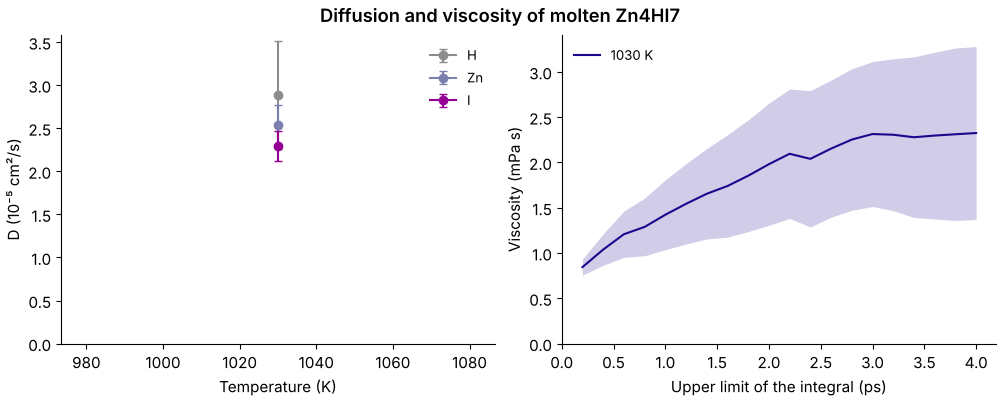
Each element's diffusion coefficient in molten Zn4HI7 at the one temperature that was kept (left), and the Green–Kubo integral of its shear stress with its standard error (right). Its noise grows with the limit, so a viscosity is read from the first stretch that rises by under 15%, if there is one, and leaves out any later drift.

Noise grows with the limit, so the value taken is the mean over the first stretch, from 0.6, 1, 1.4 or 2 ps to twice that, in which the integral rises by under 15%. Half that stretch's change is added to its error in quadrature. Failing such a stretch the last is used, and gives only a lower limit if the rise is larger than the error. At 1030 K it is 2.21 ± 0.84 mPa s, from 2 to 4 ps.

## Ion migration in Zn4HI7, polymorph S11

Barriers to a vacancy's hops by the climbing-image nudged elastic band, in a learned interatomic potential that is given the cell's charge. It asks whether any ion moves easily enough to conduct. Only single vacancies are followed. Interstitials, the cost of making a vacancy, its trapping by dopants, grain boundaries and electronic conduction are left out, and the nuclei are classical. No run with vacancies was made. No barrier was checked in DFT.

### The cell

The hops below are between the numbered atoms of the cell as the potential relaxed it.

Relaxed again in the learned potential, the cell has 24 atoms, with a = 5.348, b = 7.391 and c = 21.957 Å, α = 91.3°, β = 96.1° and γ = 110.4°. Its volume is 33.643 Å³ per atom, 1.3% less than in r²SCAN+rVV10. This is the smallest cell with its shortest edges, and all directions below refer to it.

(This table is printed above, under “Molecular dynamics of Zn4HI7, polymorph S11”.)

### Hops of an H vacancy

Taking out one H ion leaves a cell of charge +1, by the nominal charges, and that was given to the potential. The box was 3×2×1 cells, with 144 sites and a width of 13.8 Å. All energies are differences at one charge. In P1 the cell's 2 H sites are of 2 kinds, with 4 distinct hops of up to 6.5 Å. All were calculated. A longer hop, or a way through another element's sites, can be easier, so the barriers below are upper bounds in that respect.

For each hop both ends were relaxed, and a band of seven images between them was relaxed with its highest image climbing to the saddle, until no nudged force was over 0.03 eV/Å. Each band follows, with the moving ion's fractional coordinates. Energies are measured from the lowest point of all the bands, which is the vacancy's lowest form and can lie between two sites. A band can settle on a ridge or fail to converge, so those that failed, and those within 0.25 eV of the highest crossing, were tried twice more from other starts. The lowest is kept.

Hop 1 takes the ion from the site of atom 2 in cell [−1 0 0] to that of atom 2. At the highest image its neighbours are Zn at 1.65, Zn at 1.66, I at 2.85, I at 2.93, I at 3.16, I at 4.04 Å. The tries that converged had saddles at 1.726, 1.770 and 1.725 eV.

| Path (Å) | x | y | z | Energy (eV) |
| --- | --- | --- | --- | --- |
| 0.00 | -0.041 | 0.128 | 0.065 | 0.011 |
| 1.40 | 0.030 | 0.179 | 0.076 | 0.172 |
| 2.80 | 0.155 | 0.186 | 0.082 | 1.047 |
| 4.20 | 0.265 | 0.162 | 0.078 | 1.342 |
| 5.60 | 0.444 | 0.133 | 0.066 | 1.725 |
| 6.84 | 0.623 | 0.157 | 0.056 | 1.454 |
| 8.10 | 0.783 | 0.165 | 0.054 | 0.998 |
| 9.35 | 0.908 | 0.145 | 0.062 | 0.007 |
| 10.62 | 0.949 | 0.126 | 0.063 | 0.011 |

Hop 2 takes the ion from the site of atom 1 in cell [−1 0 0] to that of atom 1. At the highest image its neighbours are Zn at 1.64, Zn at 1.66, I at 2.85, I at 2.92, I at 3.15, I at 4.04 Å. The tries that converged had saddles at 1.760, 1.761 and 1.760 eV.

| Path (Å) | x | y | z | Energy (eV) |
| --- | --- | --- | --- | --- |
| 0.00 | -0.345 | 0.238 | 0.310 | 0.023 |
| 1.32 | -0.316 | 0.224 | 0.309 | 0.000 |
| 2.63 | -0.194 | 0.198 | 0.319 | 0.933 |
| 3.95 | -0.030 | 0.203 | 0.319 | 1.453 |
| 5.25 | 0.156 | 0.231 | 0.306 | 1.760 |
| 6.68 | 0.338 | 0.201 | 0.295 | 1.349 |
| 8.11 | 0.448 | 0.176 | 0.291 | 1.056 |
| 9.53 | 0.575 | 0.186 | 0.298 | 0.174 |
| 10.95 | 0.644 | 0.237 | 0.308 | 0.022 |

Hop 3 takes the ion from the site of atom 2 in cell [0 0 0] to that of atom 1. At the highest image its neighbours are Zn at 1.63, Zn at 1.63, I at 3.34, I at 3.40, I at 3.50, I at 3.60 Å. The tries that converged had saddles at 1.589 and 1.592 eV.

| Path (Å) | x | y | z | Energy (eV) |
| --- | --- | --- | --- | --- |
| 0.00 | 0.964 | 0.135 | 0.063 | 0.022 |
| 1.94 | 0.981 | 0.095 | 0.080 | 0.934 |
| 3.88 | 0.917 | 0.036 | 0.113 | 1.092 |
| 5.83 | 0.898 | 0.102 | 0.139 | 1.219 |
| 7.77 | 0.818 | 0.207 | 0.184 | 1.589 |
| 9.51 | 0.734 | 0.290 | 0.226 | 1.254 |
| 11.26 | 0.701 | 0.325 | 0.251 | 1.001 |
| 13.01 | 0.635 | 0.255 | 0.291 | 0.711 |
| 14.74 | 0.642 | 0.233 | 0.310 | 0.013 |

Hop 4 takes the ion from the site of atom 2 in cell [−1 0 0] to that of atom 1. At the highest image its neighbours are I at 2.79, I at 2.79, Zn at 3.17, Zn at 3.31, Zn at 3.49, I at 3.50 Å.

| Path (Å) | x | y | z | Energy (eV) |
| --- | --- | --- | --- | --- |
| 0.00 | -0.042 | 0.125 | 0.065 | 0.022 |
| 1.36 | -0.031 | 0.170 | 0.081 | 0.452 |
| 2.73 | 0.038 | 0.155 | 0.082 | 1.210 |
| 4.09 | 0.146 | 0.199 | 0.085 | 2.938 |
| 5.44 | 0.105 | 0.139 | 0.134 | 3.314 |
| 6.80 | 0.258 | 0.189 | 0.186 | 3.437 |
| 8.18 | 0.414 | 0.191 | 0.234 | 1.910 |
| 9.56 | 0.557 | 0.216 | 0.286 | 0.097 |
| 10.94 | 0.646 | 0.240 | 0.308 | 0.013 |

A hop's forward barrier is its saddle less its start, and its backward one the saddle less its end. The last column is the furthest that any other atom ends from where it began, which is large when the hop rearranges its surroundings.

| Hop | Length (Å) | Start (eV) | Saddle (eV) | End (eV) | Forward (eV) | Back (eV) | Steps | Others move (Å) |
| --- | --- | --- | --- | --- | --- | --- | --- | --- |
| 1 | 5.35 | 0.011 | 1.725 | 0.011 | 1.714 | 1.714 | 151 | 1.26 |
| 2 | 5.35 | 0.023 | 1.760 | 0.022 | 1.737 | 1.737 | 154 | 1.22 |
| 3 | 5.89 | 0.022 | 1.589 | 0.013 | 1.566 | 1.576 | 144 | 1.23 |
| 4 | 6.04 | 0.022 | 3.437 | 0.013 | 3.415 | 3.425 | 179 | 1.21 |

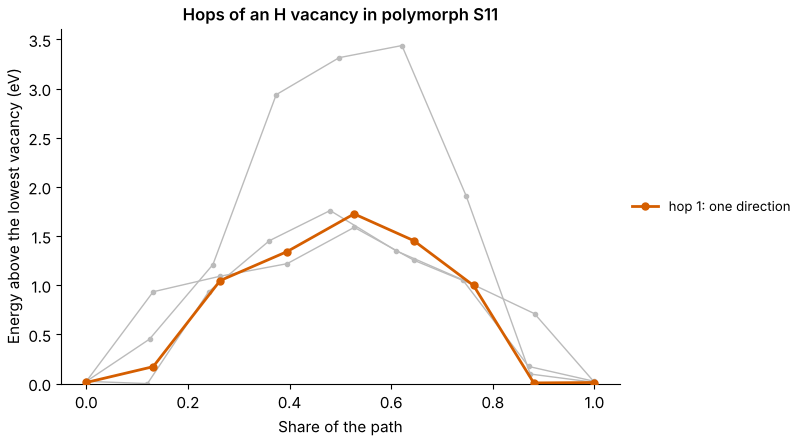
The energy along 4 hops of an H vacancy in polymorph S11, with a point for each image of the band. The coloured ones are those that first open a way across the crystal.

The ends also give a vacancy's energy on each kind of site. Where the lowest and highest differ, the vacancy can relax in more than one way.

| Atoms | Lowest end (eV) | Highest end (eV) |
| --- | --- | --- |
| 2 | 0.011 | 0.013 |
| 1 | 0.022 | 0.023 |

An easy hop may only rattle a vacancy between two sites. So the hops and their copies under the symmetry were added in order of their saddles, until they joined a site to its own image in another cell. That saddle, measured from the lowest vacancy, is the barrier to crossing the crystal.

| Crosses | Barrier (eV) | Set by hop |
| --- | --- | --- |
| along [1 0 0] | 1.725 | 1 |

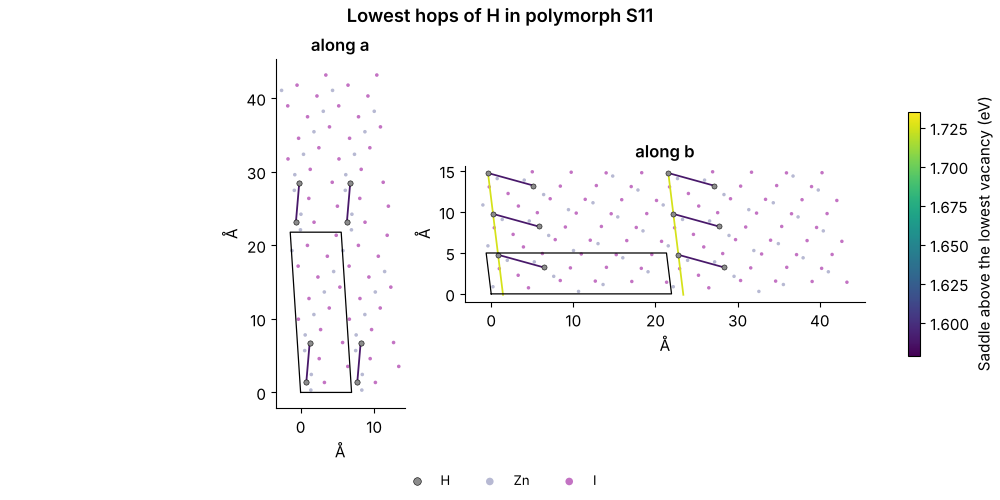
The H sites of polymorph S11 (outlined) and the hops between them whose saddles lie at most 1.73 eV above the lowest vacancy, drawn as straight lines and coloured by that height. They cross the crystal along [1 0 0]. The black outline is the smallest cell (a, b, c = 5.35, 7.39, 21.96 Å; α, β, γ = 91°, 96°, 110°), whose axes needn't be the conventional cell's. Hops that overlap in projection may lie at different depths.

A vacancy's strain and charge reach its images, so the limiting hop was found again in 4×3×1 cells (288 sites, 19.9 Å wide). The largest of the changes in a hop's forward barrier, its backward barrier and its saddle's height above the band's lowest point is taken as the error, or 0.01 eV if it's less.

| Hop | The band's energies in the larger box (eV) | Forward and back there (eV) | In the first box (eV) |
| --- | --- | --- | --- |
| 1 | 0.000, 0.159, 1.128, 1.570, 1.864, 1.569, 1.112, 0.096, 0.000 | 1.864, 1.865 | 1.714, 1.714 |

An H vacancy crosses the crystal along [1 0 0] over 1.73 ± 0.15 eV. The error is the change in the limiting hop's own barrier in a larger box,
  though a way in more directions may need an earlier row's hop too, and share its error. It leaves out any change in that hop's height above the lowest vacancy, and the potential's own error. No chain of the hops tried crosses it in another direction.

With no vacancies put in, no diffusion of H through the framework was resolved in 20 ps at up to 900 K.

No run with vacancies was made.
